# Simulated properties of MnSnN6O18, polymorph S5

The nominal charges in MnSnN6O18 are Mn +4, Sn +2, N +5 and O -2. A structure search gave the polymorphs and their orderings their names. “The learned potential” is the interatomic potential of that search. Our DFT code, like VASP, is a plane-wave DFT code. r²SCAN+EpsX is a hybrid whose share of exact exchange is set by the crystal's calculated ε∞. These logs supplement a report on the compound, whose other calculations supply the inputs that aren't derived here.

S5, an ordered state, as relaxed in r²SCAN+rVV10 with no U, in fractional coordinates:
P-1; a 7.130, b 7.171, c 7.571, α 63.2, β 72.3, γ 71.4
Mn 1f 0.500 0.000 0.500
Sn 1c 0.000 0.500 0.000
N 2i 0.736 0.791 0.202
N 2i 0.834 0.237 0.429
N 2i 0.673 0.553 0.803
O 2i 0.586 0.660 0.657
O 2i 0.681 0.365 0.901
O 2i 0.616 0.684 0.246
O 2i 0.092 0.664 0.527
O 2i 0.254 0.909 0.448
O 2i 0.295 0.052 0.755
O 2i 0.081 0.251 0.900
O 2i 0.158 0.721 0.761
O 2i 0.243 0.339 0.152
Mn has 6 O at 2.14–2.25 Å; Sn has 6 O at 2.09 Å; N has 3 O at 1.20–1.32 Å.
By those neighbours, no two Mn share an anion; no two Sn share an anion; no two N share an anion. All the bonds between cations and anions together form a three-dimensional network.

A calculation below may use another cell or other axes, or relax the structure again.

## Magnetism of MnSnN6O18, polymorph S5

These runs look for the magnetic ground state. They fix a Hubbard U, try several fillings of the open shells, and go on to compare spin orders where there are any to compare.

Starting structure, polymorph S5, as r²SCAN+rVV10 relaxed it
atoms  volume (Å³ an atom)
26     12.368

Our DFT code, linear response in r²SCAN+U, polymorph S5, in a first state, with U in = Mn 4.0 eV, cell repeated 1×1×1
Crystal: 26 atoms, lattice volume = 321.559 Å³
Mn (atom 24 and its equivalents): n₀ = 5.1463, χ₀ = -0.0369 eV⁻¹, χ = -0.0328 eV⁻¹, U = 3.374 eV

Our DFT code, linear response in r²SCAN+U, polymorph S5, in the lowest state of the search below, with U in = Mn 3.37 eV, cell repeated 1×1×1
Crystal: 26 atoms, lattice volume = 321.559 Å³
Mn (atom 24 and its equivalents): n₀ = 5.1526, χ₀ = -0.0401 eV⁻¹, χ = -0.0351 eV⁻¹, U = 3.533 eV

U by element, polymorph S5. The U used comes from the state before the last search, as the mean over that element's sites, and the last column is how far it moves when recalculated in that search's lowest state
element  U used (eV)  from             change (eV)
Mn       3.37         linear response  0.16

Occupation-matrix control in r²SCAN+U, polymorph S5, Mn with 3 electrons: 12 of 12 starts converged, and the lowest 10 end within 1 meV an ion of each other
above lowest (eV an ion)  gap (eV)  moments (μB)
0.0000                    3.19      Mn +4.28

Our DFT code, U-ramping in r²SCAN+U, polymorph S5 (some columns)
ramp step   1: up U = 0.0000 eV  F+E_penalty+E_count = -22452.59005185 eV  (n_scf = 20, accepted)
ramp step   2: up U = 0.2500 eV  F+E_penalty+E_count = -22452.55461424 eV  (n_scf = 9, accepted)
ramp step   3: up U = 0.5000 eV  F+E_penalty+E_count = -22452.52000197 eV  (n_scf = 9, accepted)
ramp step   4: up U = 1.0000 eV  F+E_penalty+E_count = -22452.45311695 eV  (n_scf = 9, accepted)
ramp step   5: up U = 1.5000 eV  F+E_penalty+E_count = -22452.38914698 eV  (n_scf = 9, accepted)
ramp step   6: up U = 2.2500 eV  F+E_penalty+E_count = -22452.29818958 eV  (n_scf = 10, accepted)
ramp step   7: up U = 3.0000 eV  F+E_penalty+E_count = -22452.21268245 eV  (n_scf = 10, accepted)
ramp step   8: up U = 3.3700 eV  F+E_penalty+E_count = -22452.17234338 eV  (n_scf = 9, accepted)

The routes to the ground state at that U, polymorph S5. Each is named for its start, which the run is free to leave. The fillings tried have the nominal charge's count of electrons, or one within an electron of it. Where none of them beat the state that the search began with, an element's lowest filling is that state's
route                          E (eV)        gap (eV)  moments (μB)
lowest of all                  -22452.17234  3.187     Mn +4.28
each element's lowest filling  -22452.17234  3.187     Mn +4.28
Our code's search              -22452.17234  3.186     Mn +4.28
U-ramping                      -22452.17234  3.187     Mn +4.28

The state that goes on, after relaxation of the cell and atoms in r²SCAN+U+D4, polymorph S5
state      atoms  volume (Å³ an atom)  space group  E (eV)        gap (eV)  moments (μB)
filling 1  26     12.682               P-1          -22453.50346  3.417     Mn +4.32

The primitive cell to which the supercells and wavevectors below refer, and its spins, polymorph S5
a =   7.2347  -0.0408  -0.0116  (Å; length 7.235)
b =   2.2744   6.8543  -0.0282  (Å; length 7.222)
c =   2.3402   2.8499   6.6227  (Å; length 7.580)
element  fractional position   moment (μB)
Mn       0.5001 0.0003 0.4995  +4.32

Collinear spin orders in r²SCAN+U, polymorph S5: the lowest 14 of 18, each against parallel spins in its own supercell (rows of the matrix on the primitive cell)
supercell    spins  above parallel (meV a primitive cell)  gap (eV)
200/010/001  ud     -0.011                                 3.44
100/011/002  ud     -0.011                                 3.47
300/010/001  uud    -0.008                                 3.42
100/012/003  uud    -0.008                                 3.45
101/010/003  uud    -0.007                                 3.44
100/010/002  ud     -0.006                                 3.49
100/010/003  uud    -0.004                                 3.46
110/030/001  uud    -0.004                                 3.43
101/010/002  ud     -0.003                                 3.47
101/011/003  uud    -0.003                                 3.46
102/010/003  uud    -0.002                                 3.45
101/011/002  ud     -0.002                                 3.48
102/012/003  uud    -0.001                                 3.46
102/011/003  uud    -0.001                                 3.45

The order that is called the lowest from here on, polymorph S5
uu in 100/010/002
It lies 0.011 meV a primitive cell above ud in 200/010/001, and is taken because a near-tie goes to the earlier supercell in a fixed list, and to parallel spins.

Heisenberg fit, E = −Σ J s·s′ over pairs of unit spins within 11.55 Å, polymorph S5: 18 orders, rms energy 0.005 meV, rms miss of an order that is left out 0.002 meV
pair   distance (Å)  pairs a cell  J (meV)  error (meV)
Mn–Mn  7.22–7.23     2             0.000    0.000
Mn–Mn  7.58–7.58     1             -0.002   0.000
Mn–Mn  7.76–7.76     1             0.002    0.000
Mn–Mn  8.49–8.49     1             -0.002   0.000
Mn–Mn  8.74–8.74     1             -0.003   0.000
Mn–Mn  10.56–10.56   1             -0.000   0.000
Mn–Mn  10.66–10.67   1             -0.000   0.000

Our DFT code, HSE06, polymorph S5, the lowest order, run in supercell 100/010/002
Crystal: 52 atoms, lattice volume = 659.442 Å³
Magnetization: 10.0000 μB (172.0000 up, 162.0000 down)
Absolute magnetization: 10.0572 μB (∫|ρ↑−ρ↓|, with the PAW one-centre terms)
E sigma→0 (E₀):  -44811.465531 eV

Our DFT code, HSE06, polymorph S5, a rival (ud in 100/010/002), run in supercell 100/010/002
Crystal: 52 atoms, lattice volume = 659.442 Å³
Magnetization: 0.0000 μB (167.0000 up, 167.0000 down)
Absolute magnetization: 10.0539 μB (∫|ρ↑−ρ↓|, with the PAW one-centre terms)
E sigma→0 (E₀):  -44811.465547 eV

That rival above the lowest order, polymorph S5. It is the closest among the orders that fit one supercell with the lowest, kept their moments before the hybrid and differ from it in the fitted pairs' alignments. The hybrid's difference is rounded to a hundredth of a meV
functional  meV a primitive cell
r²SCAN+U    -0.006
HSE06       -0.010
other orders that lie below that rival in r²SCAN+U and weren't run in HSE06: 5, the nearest within 0.007 meV of the lowest

No Monte Carlo for polymorph S5, as the fit doesn't determine the couplings: the orders' rms energy is under a tenth of a meV
range of the orders' energies, a spin, over k_B (K): 0.161

The lowest order after its own relaxation in r²SCAN+U+D4, polymorph S5. A supercell has its own k-mesh, so this energy doesn't compare with the primitive cell's
state         atoms  volume (Å³ an atom)  space group  E (eV)        gap (eV)  moments (μB)
lowest order  52     12.682               P-1          -44907.00655  3.417     Mn +4.32,+4.32



Our DFT code, the lowest of the runs with spin–orbit coupling, polymorph S5. Fully relativistic potentials give this energy a zero of its own
Magnetization: |M| = 9.9967 μB,  M = (+1.2607, -8.9202, +4.3330) μB
E sigma→0 (E₀):  -44880.467908 eV
--- Hubbard shell moments (per corrected site; Tr N in electrons; μ in μ_B) ---
  shell 0 (Mn): Tr N=5.1449  μ_S=(+0.6042, -4.2757, +2.0768)  μ_L=(+0.0000, -0.0002, +0.0002)  μ=(+0.6043, -4.2759, +2.0770)
  shell 1 (Mn): Tr N=5.1449  μ_S=(+0.6042, -4.2757, +2.0768)  μ_L=(+0.0000, -0.0002, +0.0002)  μ=(+0.6043, -4.2759, +2.0770)

Our DFT code, high-frequency dielectric tensor by linear response in HSE06, polymorph S5, and the hybrid's share of exact exchange
  2.482    0.182   -0.023
  0.182    2.537    0.011
 -0.023    0.011    2.474
3 / trace = 3 / 7.493 = 0.4

On the structure relaxed in r2SCAN+EpsX+D4, polymorph S5 (52 atoms, P-1, 12.405 Å³ an atom). The gaps are between the points of a coarse k-mesh, and so are upper limits
method and order              E (eV)        gap (eV)  net moment (μB)  moments (μB)
r2SCAN+EpsX+D4, lowest order  -44872.22233  7.573     10.0             Mn +4.35,+4.35
HSE06+D4, lowest order        -44816.01037  4.546     10.0             Mn +4.29,+4.29

The lowest order's own cell after that relaxation, and its moments over 0.3 μB, polymorph S5
a =  -2.2767  -6.7823   0.0185  (Å; length 7.154)
b =  -7.2022   0.0272  -0.0050  (Å; length 7.202)
c =  -2.4235   1.1289 -13.1939  (Å; length 13.462)
element  fractional position   moment (μB)
Mn       0.2497 0.4999 0.2504  +4.35
Mn       0.7497 0.4999 0.7503  +4.35

### Limits

An order is the lowest only among the collinear ones that were tried, and on the one state of the open shells that they started from. Any temperature is for classical spins with fitted couplings. For an open f shell that isn't half filled, those leave out the shell's large anisotropy, and the temperature is no prediction.

## Charges and bonding of MnSnN6O18 in polymorph S5

It is one ordered structure, in space group P-1.

Bader's analysis divides space at the surfaces across which the electron density has no gradient, so that each nucleus has a basin. The basins were found in the density of all electrons, rebuilt from the projector-augmented waves, with the weights of Yu and Trinkle in critic2. The smooth valence density was then added up in them, since a grid can't resolve the cusps at the nuclei.

The cell has 26 atoms, and these vectors in Å, which fix the axes x, y and z and all fractional coordinates: a₁ = (7.1299, 0.0065, -0.0223); a₂ = (2.2860, 6.7968, -0.0222); a₃ = (2.3151, 2.8441, 6.6241). The density is that of r²SCAN+rVV10 in VASP at 600 eV, on a 4×4×4 mesh of k-points, and is tabulated on a grid of 120×120×128 points. A Hubbard U − J of 2.2 eV on the d shell of Mn is added, as calculated in VASP for this composition, chosen within the range tried to match HSE06's moment, and the structure is kept as it was relaxed, without a U and with the relaxation's own spins. The spins are parallel, as in the relaxation, which need not be the lowest order.

```
       N       E                     dE             d eps       ncg     rms          rms(c)
DAV:   1     0.255182795472E+04    0.25518E+04   -0.89078E+04 31466   0.552E+03
DAV:   2     0.232411372216E+03   -0.23194E+04   -0.21440E+04 30896   0.170E+03
DAV:   3    -0.246850857707E+03   -0.47926E+03   -0.46088E+03 31632   0.495E+02
DAV:   4    -0.286065562937E+03   -0.39215E+02   -0.37989E+02 31360   0.129E+02
DAV:   5    -0.288893395868E+03   -0.28278E+01   -0.27235E+01 28128   0.270E+01
DAV:   6    -0.289266185244E+03   -0.37279E+00   -0.36111E+00 24536   0.106E+01    0.484E+01
DAV:   7    -0.215310667779E+03    0.73956E+02   -0.78568E+01 28616   0.900E+01    0.285E+01
DAV:   8    -0.212833789830E+03    0.24769E+01   -0.97143E+00 31160   0.607E+01    0.218E+01
DAV:   9    -0.211992667159E+03    0.84112E+00   -0.90787E+00 30360   0.471E+01    0.108E+01
DAV:  10    -0.212180810217E+03   -0.18814E+00   -0.15254E+00 30076   0.191E+01    0.896E+00
DAV:  11    -0.212261011676E+03   -0.80201E-01   -0.99090E-01 30336   0.219E+01    0.285E+00
DAV:  12    -0.212287275498E+03   -0.26264E-01   -0.20626E-01 28342   0.686E+00    0.158E+00
DAV:  13    -0.212292581565E+03   -0.53061E-02   -0.87602E-02 30220   0.490E+00    0.100E+00
DAV:  14    -0.212291543600E+03    0.10380E-02   -0.18352E-02 29758   0.290E+00    0.659E-01
DAV:  15    -0.212292819530E+03   -0.12759E-02   -0.70385E-03 30214   0.104E+00    0.254E-01
DAV:  16    -0.212292425903E+03    0.39363E-03   -0.19278E-03 29558   0.881E-01    0.125E-01
DAV:  17    -0.212292351651E+03    0.74252E-04   -0.76707E-04 30052   0.265E-01    0.358E-02
DAV:  18    -0.212292374723E+03   -0.23073E-04   -0.67271E-05 20908   0.182E-01    0.182E-02
DAV:  19    -0.212292403456E+03   -0.28733E-04   -0.17013E-05 13202   0.109E-01    0.914E-03
DAV:  20    -0.212292407860E+03   -0.44034E-05   -0.20018E-05 14144   0.515E-02
   1 F= -.21229241E+03 E0= -.21229241E+03  d E =-.518926E-13  mag=     4.9999
```

This is critic2's table, with the atoms in order of atomic number. Volumes are in bohr³, each of 0.14818 Å³. The last column has the valence electrons in each basin, and the columns cp, ncp and mult, which label the sites, aren't used. Nor are Pop and Lap, the sums of the whole density and its Laplacian, which the cusps spoil.

```
* Integrated atomic properties
# Integrable properties 1 to 4
# Id   cp   ncp   Name  Z   mult     Volume            Pop             Lap          electrons
  1    1    1      N    7   --   4.26433818E+01  6.01498916E+00 -1.50401510E-01  4.00809102E+00
  2    2    2      N    7   --   3.77386639E+01  6.00648722E+00  1.01151671E-01  4.00510304E+00
  3    3    3      N    7   --   3.70445927E+01  6.00521243E+00  9.90081668E-02  4.00253865E+00
  4    4    2      N    7   --   3.77386639E+01  6.00648722E+00  1.01151671E-01  4.00510304E+00
  5    5    1      N    7   --   4.26433818E+01  6.01498916E+00 -1.50401509E-01  4.00809102E+00
  6    6    3      N    7   --   3.70445927E+01  6.00521243E+00  9.90081668E-02  4.00253865E+00
  7    7    4      O    8   --   9.14987099E+01  8.58723777E+00  6.82336048E-01  6.59174485E+00
  8    8    5      O    8   --   1.03507128E+02  8.42838796E+00  4.21832984E+00  6.43510238E+00
  9    9    6      O    8   --   1.03641931E+02  8.45674327E+00 -6.13310096E-01  6.45926366E+00
  10   10   7      O    8   --   1.11867861E+02  8.47455504E+00  2.10785749E+01  6.47467359E+00
  11   11   8      O    8   --   1.05033674E+02  8.55822868E+00  9.71756322E+00  6.57413334E+00
  12   12   4      O    8   --   9.14987099E+01  8.58723777E+00  6.82336048E-01  6.59174485E+00
  13   13   9      O    8   --   1.03235934E+02  8.56715557E+00 -4.96808868E-01  6.58194421E+00
  14   14   10     O    8   --   1.01902839E+02  8.65705737E+00 -1.35135644E+02  6.64484115E+00
  15   15   10     O    8   --   1.01902839E+02  8.65705737E+00 -1.35135644E+02  6.64484115E+00
  16   16   11     O    8   --   8.57036871E+01  8.65229241E+00  8.83545784E-01  6.65612234E+00
  17   17   9      O    8   --   1.03235934E+02  8.56715557E+00 -4.96808869E-01  6.58194421E+00
  18   18   7      O    8   --   1.11867861E+02  8.47455504E+00  2.10785749E+01  6.47467359E+00
  19   19   12     O    8   --   9.17886044E+01  8.67210207E+00 -9.88220704E+00  6.67518533E+00
  20   20   8      O    8   --   1.05033674E+02  8.55822868E+00  9.71756322E+00  6.57413334E+00
  21   21   11     O    8   --   8.57036871E+01  8.65229241E+00  8.83545784E-01  6.65612234E+00
  22   22   12     O    8   --   9.17886044E+01  8.67210207E+00 -9.88220704E+00  6.67518533E+00
  23   23   5      O    8   --   1.03507128E+02  8.42838796E+00  4.21832984E+00  6.43510238E+00
  24   24   6      O    8   --   1.03641931E+02  8.45674327E+00 -6.13310081E-01  6.45926366E+00
  25   25   13     Mn   25  --   6.85819269E+01  3.70098932E+01 -1.93595076E+01  1.33517029E+01
  26   26   14     Sn   50  --   7.01912763E+01  2.62576176E+02  2.38355232E+02  1.14308112E+01
------------------------------------------------------------------------------------------------
  Sum                            2.16998722E+03  4.89746967E+02 -1.12561338E-09  1.67000001E+02
```

critic2 took 7.0 s, reading the grids included, with 16 threads (AMD EPYC).

The basins hold 167.000 of the cell's 167 valence electrons, and fill 321.56 of its 321.56 Å³. An atom's charge is the valence count that the calculation gives it, less the electrons N in its basin. Its radius is that of a sphere of the basin's volume.

The moments are sums of VASP's spin density in soft-edged spheres round the atoms, as large as can be without overlapping (radii Mn 0.97 Å). They miss the spin between the spheres, so they can lie below VASP's projected moments.

| Site | Atoms | Fractional position | Valence | N | Charge (e) | Volume (Å³) | Radius (Å) | Moment in a sphere (μB) |
| --- | --- | --- | --- | --- | --- | --- | --- | --- |
| Mn | 1 | 0.500 0.000 0.500 | 15 | 13.352 | +1.648 | 10.16 | 1.34 | +4.28 |
| Sn | 1 | 0.000 0.500 0.000 | 14 | 11.431 | +2.569 | 10.40 | 1.35 | 0.00 |
| N1 | 2 | 0.736 0.791 0.202 | 5 | 4.008 | +0.992 | 6.32 | 1.15 | 0.00, 0.00 |
| N2 | 2 | 0.834 0.237 0.429 | 5 | 4.005 | +0.995 | 5.59 | 1.10 | 0.00, 0.00 |
| N3 | 2 | 0.673 0.553 0.803 | 5 | 4.003 | +0.997 | 5.49 | 1.09 | 0.00, 0.00 |
| O1 | 2 | 0.586 0.660 0.657 | 6 | 6.592 | -0.592 | 13.56 | 1.48 | +0.01, +0.01 |
| O2 | 2 | 0.681 0.365 0.901 | 6 | 6.435 | -0.435 | 15.34 | 1.54 | +0.01, +0.01 |
| O3 | 2 | 0.616 0.684 0.246 | 6 | 6.459 | -0.459 | 15.36 | 1.54 | 0.00, 0.00 |
| O4 | 2 | 0.092 0.664 0.527 | 6 | 6.475 | -0.475 | 16.58 | 1.58 | 0.00, 0.00 |
| O5 | 2 | 0.254 0.909 0.448 | 6 | 6.574 | -0.574 | 15.56 | 1.55 | +0.01, +0.01 |
| O6 | 2 | 0.295 0.052 0.755 | 6 | 6.582 | -0.582 | 15.30 | 1.54 | +0.01, +0.01 |
| O7 | 2 | 0.081 0.251 0.900 | 6 | 6.645 | -0.645 | 15.10 | 1.53 | 0.00, 0.00 |
| O8 | 2 | 0.158 0.721 0.761 | 6 | 6.656 | -0.656 | 12.70 | 1.45 | 0.00, 0.00 |
| O9 | 2 | 0.243 0.339 0.152 | 6 | 6.675 | -0.675 | 13.60 | 1.48 | 0.00, 0.00 |

For an error bar the charges were found again in r²SCAN+U with lighter settings: 500 eV, a 2×2×2 mesh, a grid of 100×100×108 points and no rVV10.

```
* Integrated atomic properties
# Integrable properties 1 to 4
# Id   cp   ncp   Name  Z   mult     Volume            Pop             Lap          electrons
  1    1    1      N    7   --   4.23674486E+01  5.99512432E+00  1.65426717E-01  3.99115716E+00
  2    2    2      N    7   --   3.76379161E+01  5.98075540E+00  5.77323348E-01  3.99220765E+00
  3    3    3      N    7   --   3.70081760E+01  5.99324140E+00  2.43108786E-02  3.99073520E+00
  4    4    2      N    7   --   3.76379161E+01  5.98075540E+00  5.77323348E-01  3.99220765E+00
  5    5    1      N    7   --   4.23674486E+01  5.99512432E+00  1.65426716E-01  3.99115716E+00
  6    6    3      N    7   --   3.70081760E+01  5.99324140E+00  2.43108787E-02  3.99073520E+00
  7    7    4      O    8   --   9.14375394E+01  8.59302828E+00 -9.11279760E-01  6.59536596E+00
  8    8    5      O    8   --   1.03134941E+02  8.43029261E+00  9.02746772E+00  6.44234236E+00
  9    9    6      O    8   --   1.03670257E+02  8.42889622E+00 -1.70719495E+00  6.47174854E+00
  10   10   7      O    8   --   1.12268336E+02  8.46987469E+00 -2.48808940E+01  6.48176241E+00
  11   11   8      O    8   --   1.04704408E+02  8.55402084E+00 -4.09350914E+00  6.57931707E+00
  12   12   4      O    8   --   9.14375394E+01  8.59302828E+00 -9.11279760E-01  6.59536596E+00
  13   13   9      O    8   --   1.02910076E+02  8.54731296E+00 -1.78542388E+00  6.58563832E+00
  14   14   10     O    8   --   1.01884099E+02  8.67914984E+00  2.83744741E+02  6.64601681E+00
  15   15   10     O    8   --   1.01884099E+02  8.67914984E+00  2.83744741E+02  6.64601681E+00
  16   16   11     O    8   --   8.57966406E+01  8.69009801E+00 -6.17820262E-01  6.65745456E+00
  17   17   9      O    8   --   1.02910076E+02  8.54731296E+00 -1.78542388E+00  6.58563832E+00
  18   18   7      O    8   --   1.12268336E+02  8.46987469E+00 -2.48808936E+01  6.48176241E+00
  19   19   12     O    8   --   9.16244202E+01  8.65949345E+00 -3.00119153E+00  6.67607461E+00
  20   20   8      O    8   --   1.04704408E+02  8.55402084E+00 -4.09350914E+00  6.57931707E+00
  21   21   11     O    8   --   8.57966406E+01  8.69009801E+00 -6.17820263E-01  6.65745456E+00
  22   22   12     O    8   --   9.16244202E+01  8.65949345E+00 -3.00119151E+00  6.67607461E+00
  23   23   5      O    8   --   1.03134941E+02  8.43029261E+00  9.02746772E+00  6.44234236E+00
  24   24   6      O    8   --   1.03670257E+02  8.42889622E+00 -1.70719495E+00  6.47174854E+00
  25   25   13     Mn   25  --   6.85508869E+01  4.76119385E+01  5.66142335E+00  1.33496308E+01
  26   26   14     Sn   50  --   7.02886684E+01  4.16161740E+02 -5.18704277E+02  1.14296997E+01
  27    --   --    ??   --  --   7.31097470E-01  3.55890961E-04 -1.14499788E-01  3.54059272E-04
  28    --   --    ??   --  --   7.31097470E-01  3.55890961E-04 -1.14499788E-01  3.54059272E-04
  29    --   --    ??   --  --   3.98475484E-01  1.58082762E-04  9.39703923E-02  1.58527778E-04
  30    --   --    ??   --  --   3.98475484E-01  1.58082762E-04  9.39703923E-02  1.58527778E-04
------------------------------------------------------------------------------------------------
  Sum                            2.16998722E+03  6.53817282E+02 -3.13883951E-09  1.66999997E+02
```

critic2 took 4.0 s, reading the grids included, with 16 threads (AMD EPYC).

Then they were found with those settings in the hybrid HSE06, with no U.

```
       N       E                     dE             d eps       ncg     rms          rms(c)
DAV:   1    -0.219674959326E+03   -0.21967E+03   -0.22381E+00  5056   0.156E+01    0.102E+00
DAV:   2    -0.219720796068E+03   -0.45837E-01   -0.30812E-01  6024   0.487E+00    0.791E-01
DAV:   3    -0.219721270807E+03   -0.47474E-03   -0.43422E-02  5844   0.163E+00    0.568E-01
DAV:   4    -0.219720886360E+03    0.38445E-03   -0.85646E-03  5356   0.857E-01    0.410E-01
DAV:   5    -0.219720454735E+03    0.43162E-03   -0.87469E-04  2352   0.502E-01    0.300E-01
DAV:   6    -0.219720181179E+03    0.27356E-03   -0.51596E-04  2252   0.424E-01    0.222E-01
DAV:   7    -0.219720044968E+03    0.13621E-03   -0.37311E-04  2004   0.422E-01    0.164E-01
DAV:   8    -0.219719989329E+03    0.55639E-04   -0.36938E-04  1864   0.415E-01    0.121E-01
DAV:   9    -0.219719975432E+03    0.13896E-04   -0.33506E-04  1772   0.415E-01    0.883E-02
DAV:  10    -0.219719984838E+03   -0.94053E-05   -0.32281E-04  1712   0.383E-01    0.650E-02
DAV:  11    -0.219720001314E+03   -0.16476E-04   -0.27052E-04  1692   0.388E-01    0.465E-02
DAV:  12    -0.219720022023E+03   -0.20709E-04   -0.25160E-04  1708   0.332E-01    0.343E-02
DAV:  13    -0.219720041263E+03   -0.19240E-04   -0.21087E-04  1700   0.334E-01    0.244E-02
DAV:  14    -0.219720059195E+03   -0.17932E-04   -0.18634E-04  1716   0.287E-01
   1 F= -.21972006E+03 E0= -.21972006E+03  d E =-.418038E-12  mag=     5.0000
```

```
* Integrated atomic properties
# Integrable properties 1 to 4
# Id   cp   ncp   Name  Z   mult     Volume            Pop             Lap          electrons
  1    1    1      N    7   --   4.19261865E+01  5.98290209E+00  7.15290539E-02  3.97892282E+00
  2    2    2      N    7   --   3.73001980E+01  5.96868500E+00  5.14752138E-01  3.98017943E+00
  3    3    3      N    7   --   3.66881082E+01  5.98138763E+00 -1.28046665E-02  3.97888675E+00
  4    4    2      N    7   --   3.73002543E+01  5.96868620E+00  5.14790317E-01  3.98018068E+00
  5    5    1      N    7   --   4.19263275E+01  5.98290669E+00  7.10005147E-02  3.97892841E+00
  6    6    3      N    7   --   3.66881277E+01  5.98138047E+00 -1.28264403E-02  3.97888205E+00
  7    7    4      O    8   --   9.15297126E+01  8.59873186E+00 -8.96466212E-01  6.60098936E+00
  8    8    5      O    8   --   1.03194373E+02  8.43130858E+00  8.34339357E+00  6.44336947E+00
  9    9    6      O    8   --   1.03837064E+02  8.42939901E+00 -1.30538807E+00  6.47226592E+00
  10   10   7      O    8   --   1.12375249E+02  8.47129315E+00 -2.15475165E+01  6.48323843E+00
  11   11   8      O    8   --   1.04841811E+02  8.55975496E+00 -5.04489586E+00  6.58502208E+00
  12   12   4      O    8   --   9.15298053E+01  8.59873430E+00 -8.96482236E-01  6.60099064E+00
  13   13   9      O    8   --   1.03058199E+02  8.55274534E+00 -2.26396775E+00  6.59107753E+00
  14   14   10     O    8   --   1.02243779E+02  8.69065546E+00  2.76615849E+02  6.65760694E+00
  15   15   10     O    8   --   1.02243779E+02  8.69065193E+00  2.76608608E+02  6.65760462E+00
  16   16   11     O    8   --   8.60128988E+01  8.70168338E+00 -4.39171625E-01  6.66898499E+00
  17   17   9      O    8   --   1.03058446E+02  8.55275294E+00 -2.26385379E+00  6.59108401E+00
  18   18   7      O    8   --   1.12375215E+02  8.47129335E+00 -2.15466748E+01  6.48323884E+00
  19   19   12     O    8   --   9.17234782E+01  8.66979095E+00 -5.85035368E+00  6.68619962E+00
  20   20   8      O    8   --   1.04841792E+02  8.55975476E+00 -5.04538707E+00  6.58502161E+00
  21   21   11     O    8   --   8.60128498E+01  8.70168479E+00 -4.39324404E-01  6.66898495E+00
  22   22   12     O    8   --   9.17234911E+01  8.66978520E+00 -5.85021717E+00  6.68619643E+00
  23   23   5      O    8   --   1.03194364E+02  8.43130835E+00  8.34337616E+00  6.44336995E+00
  24   24   6      O    8   --   1.03837081E+02  8.42939715E+00 -1.30583378E+00  6.47226476E+00
  25   25   13     Mn   25  --   6.86117446E+01  4.76116013E+01  7.81155592E+00  1.33486353E+01
  26   26   14     Sn   50  --   6.96032943E+01  4.16117367E+02 -5.04149546E+02  1.13968665E+01
  27    --   --    ??   --  --   7.55306232E-01  3.51309963E-04 -1.06067226E-01  3.51966950E-04
  28    --   --    ??   --  --   7.55308880E-01  3.51310914E-04 -1.06066143E-01  3.51969968E-04
  29    --   --    ??   --  --   3.99486539E-01  1.50151716E-04  9.39959900E-02  1.50496080E-04
  30    --   --    ??   --  --   3.99486746E-01  1.50151435E-04  9.39935381E-02  1.50495162E-04
------------------------------------------------------------------------------------------------
  Sum                            2.16998722E+03  6.53806644E+02 -1.98859557E-09  1.66999997E+02
```

The error bar is the root of the sum of the squares of the two changes in each element's mean. It covers the settings and the choice between these two functionals, and not the choice of how to divide space.

| Element | First run (e) | Lighter settings (e) | HSE06 (e) | ± |
| --- | --- | --- | --- | --- |
| Mn | +1.648 | +1.650 | +1.651 | 0.002 |
| Sn | +2.569 | +2.570 | +2.603 | 0.033 |
| N | +0.995 | +1.009 | +1.021 | 0.018 |
| O | -0.566 | -0.571 | -0.577 | 0.008 |

Hirshfeld's rule divides space otherwise. It shares the density at each point among the atoms in proportion to their free, neutral densities, and usually gives smaller charges. Here it was applied to the smooth valence density of the first run.

```
* Integrated atomic properties
# Integrable properties 1 to 4
# Id   cp   ncp   Name  Z   mult     Volume            Pop             Lap          electrons
  1    1    1      N    7   --   7.13756747E+01  6.71669776E+00  2.10098920E+00  4.71577752E+00
  2    2    2      N    7   --   6.38946676E+01  6.71686913E+00  2.13655764E+00  4.72142549E+00
  3    3    3      N    7   --   6.07658468E+01  6.71562890E+00  2.12086071E+00  4.71899197E+00
  4    4    2      N    7   --   6.38946676E+01  6.71686913E+00  2.13655764E+00  4.72142549E+00
  5    5    1      N    7   --   7.13756747E+01  6.71669776E+00  2.10098920E+00  4.71577752E+00
  6    6    3      N    7   --   6.07658468E+01  6.71562890E+00  2.12086071E+00  4.71899197E+00
  7    7    4      O    8   --   7.15528225E+01  8.14008822E+00 -1.38468334E+00  6.14355378E+00
  8    8    5      O    8   --   9.08067934E+01  8.12335704E+00 -9.43645760E-01  6.12739038E+00
  9    9    6      O    8   --   8.78745784E+01  8.14461772E+00 -9.88508226E-01  6.14456775E+00
  10   10   7      O    8   --   9.36132775E+01  8.16014785E+00 -9.82639167E-01  6.15771554E+00
  11   11   8      O    8   --   8.19483587E+01  8.13611444E+00 -1.33055505E+00  6.15073022E+00
  12   12   4      O    8   --   7.15528225E+01  8.14008822E+00 -1.38468334E+00  6.14355378E+00
  13   13   9      O    8   --   8.03666482E+01  8.12629799E+00 -1.35965435E+00  6.14010136E+00
  14   14   10     O    8   --   8.01682669E+01  8.17642057E+00 -1.37080246E+00  6.16078037E+00
  15   15   10     O    8   --   8.01682669E+01  8.17642057E+00 -1.37080246E+00  6.16078037E+00
  16   16   11     O    8   --   6.75229856E+01  8.16165704E+00 -1.42434767E+00  6.16205451E+00
  17   17   9      O    8   --   8.03666482E+01  8.12629799E+00 -1.35965435E+00  6.14010136E+00
  18   18   7      O    8   --   9.36132775E+01  8.16014785E+00 -9.82639167E-01  6.15771554E+00
  19   19   12     O    8   --   7.05976114E+01  8.17232976E+00 -1.45935239E+00  6.17203393E+00
  20   20   8      O    8   --   8.19483587E+01  8.13611444E+00 -1.33055505E+00  6.15073022E+00
  21   21   11     O    8   --   6.75229856E+01  8.16165704E+00 -1.42434767E+00  6.16205451E+00
  22   22   12     O    8   --   7.05976114E+01  8.17232976E+00 -1.45935239E+00  6.17203393E+00
  23   23   5      O    8   --   9.08067934E+01  8.12335704E+00 -9.43645760E-01  6.12739038E+00
  24   24   6      O    8   --   8.78745784E+01  8.14461772E+00 -9.88508226E-01  6.14456775E+00
  25   25   13     Mn   25  --   1.60140949E+02  3.82905251E+01  4.33615057E+00  1.46256178E+01
  26   26   14     Sn   50  --   1.68871205E+02  2.64475989E+02  5.43541117E+00  1.33441377E+01
------------------------------------------------------------------------------------------------
  Sum                            2.16998722E+03  4.89746967E+02 -4.80859175E-09  1.67000001E+02
```

critic2 took 12.9 s, reading the grids included, with 16 threads (AMD EPYC).

| Element | Valence | Mean N | Hirshfeld charge (e) | Bader charge (e) |
| --- | --- | --- | --- | --- |
| Mn | 15 | 14.626 | +0.374 | +1.648 |
| Sn | 14 | 13.344 | +0.656 | +2.569 |
| N | 5 | 4.719 | +0.281 | +0.995 |
| O | 6 | 6.151 | -0.151 | -0.566 |

The nominal charges are oxidation states that were assumed with the composition, and not calculated, so they need not be this structure's. Against them the mean Bader charges are Mn +1.65 for +4 (41%), Sn +2.57 for +2 (128%), N +0.99 for +5 (20%) and O -0.57 for -2 (28%).

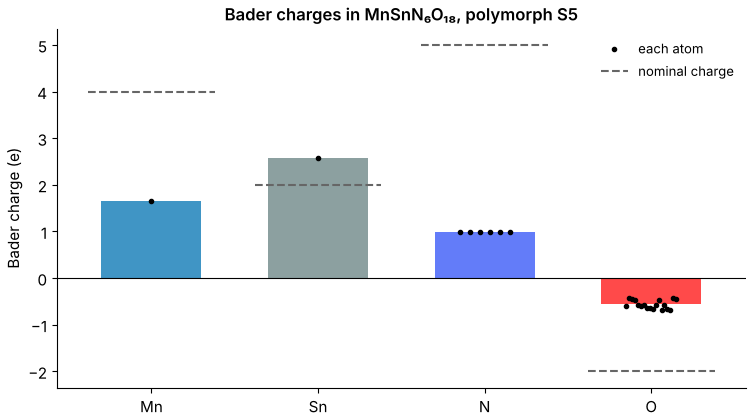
The Bader charge of each atom (dots) and each element's mean (bars), with the assumed nominal charges (dashed).

Neighbours are pairs with no third atom in the sphere that they span, and within 1.2 times either atom's nearest distance, with each distance scaled by the two covalent radii. A contact with under a fifth of the density of the densest one between the same elements is left out, as is one whose line dips twice. Along each pair's straight line the density of all electrons was interpolated, and its least value found. That lies close to the bond critical point of an unbent bond. It is low where closed shells touch, and higher where electrons are shared. Its place divides the distance into two radii.

| Pair | Distance (Å) | In the cell | Least density (e/Å³) | First radius (Å) | Second radius (Å) |
| --- | --- | --- | --- | --- | --- |
| N3–O2 | 1.201 | 2 | 3.716 | 0.56 | 0.64 |
| N1–O3 | 1.206 | 2 | 3.665 | 0.57 | 0.64 |
| N2–O4 | 1.209 | 2 | 3.641 | 0.57 | 0.64 |
| N3–O1 | 1.242 | 2 | 3.347 | 0.58 | 0.66 |
| N1–O6 | 1.243 | 2 | 3.347 | 0.58 | 0.66 |
| N2–O5 | 1.243 | 2 | 3.349 | 0.58 | 0.66 |
| N1–O7 | 1.317 | 2 | 2.793 | 0.62 | 0.70 |
| N2–O8 | 1.317 | 2 | 2.793 | 0.62 | 0.70 |
| N3–O9 | 1.325 | 2 | 2.743 | 0.62 | 0.70 |
| Sn–O8 | 2.092 | 2 | 0.632 | 1.07 | 1.03 |
| Sn–O9 | 2.093 | 2 | 0.630 | 1.07 | 1.03 |
| Sn–O7 | 2.094 | 2 | 0.636 | 1.07 | 1.03 |
| Mn–O6 | 2.141 | 2 | 0.394 | 1.05 | 1.09 |
| Mn–O1 | 2.147 | 2 | 0.385 | 1.05 | 1.09 |
| Mn–O5 | 2.248 | 2 | 0.308 | 1.10 | 1.15 |

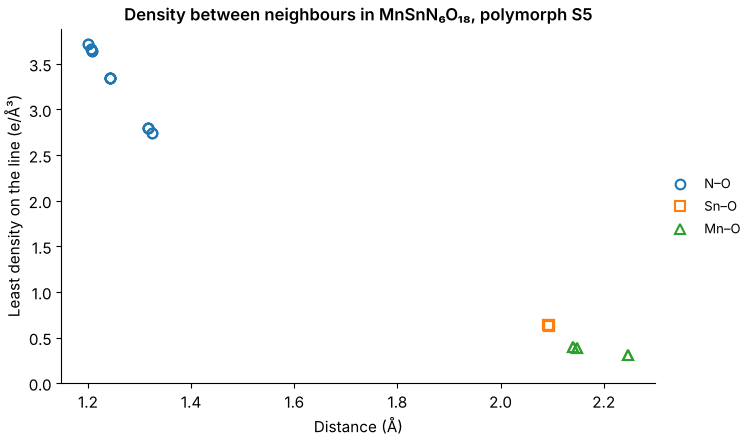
The least electron density on the straight line between each pair of neighbours, against their distance.

This is the density in e/Å³ along the densest contact of each pair of elements, against the share of the way from the first atom to the second.

| Share | N–O, 1.20 Å | Sn–O, 2.09 Å | Mn–O, 2.14 Å |
| --- | --- | --- | --- |
| 0.15 | 16.7 | 31.3 | 20.4 |
| 0.20 | 6.83 | 20.4 | 12.2 |
| 0.25 | 4.74 | 10.8 | 6 |
| 0.30 | 4.2 | 4.97 | 2.77 |
| 0.35 | 3.96 | 2.31 | 1.31 |
| 0.40 | 3.8 | 1.19 | 0.684 |
| 0.45 | 3.72 | 0.758 | 0.443 |
| 0.50 | 3.74 | 0.638 | 0.395 |
| 0.55 | 3.85 | 0.686 | 0.467 |
| 0.60 | 4.09 | 0.872 | 0.657 |
| 0.65 | 4.44 | 1.24 | 1.02 |
| 0.70 | 4.89 | 1.86 | 1.64 |
| 0.75 | 5.51 | 2.86 | 2.67 |
| 0.80 | 7.12 | 4.34 | 4.25 |
| 0.85 | 15.4 | 6.25 | 6.33 |

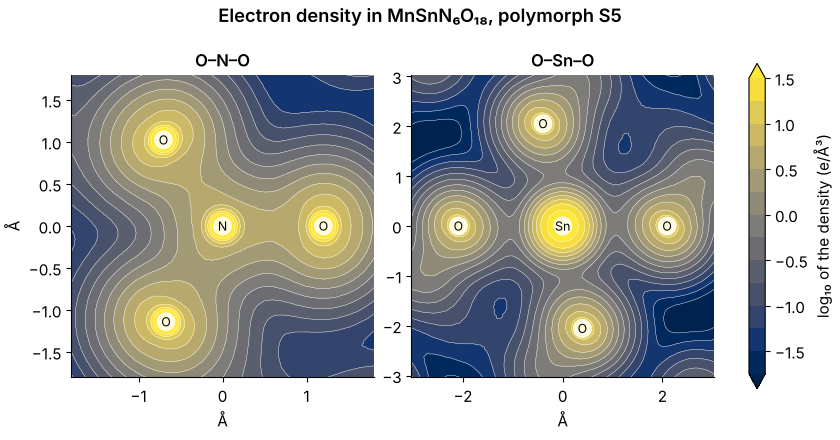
The density of all electrons in planes through O–N–O and O–Sn–O, with contours a quarter of a decade apart. Atoms within 0.35 Å of a plane are labelled.

The electron localisation function, ELF, is near 1 where electrons pair, 0.5 in a uniform gas, and near 0 between closed shells. It was found from the smooth valence orbitals, as the mean of the two spins', on a grid of 48×48×48 points, so it is only qualitative near a nucleus, and means nothing inside the cores. These are its values along the same lines.

| Share | N–O | Sn–O | Mn–O |
| --- | --- | --- | --- |
| 0.25 | 0.58 | 0.05 | 0.70 |
| 0.30 | 0.72 | 0.12 | 0.60 |
| 0.35 | 0.80 | 0.20 | 0.36 |
| 0.40 | 0.84 | 0.24 | 0.16 |
| 0.45 | 0.85 | 0.24 | 0.08 |
| 0.50 | 0.84 | 0.28 | 0.15 |
| 0.55 | 0.80 | 0.44 | 0.38 |
| 0.60 | 0.74 | 0.67 | 0.64 |
| 0.65 | 0.65 | 0.82 | 0.82 |
| 0.70 | 0.53 | 0.87 | 0.88 |
| 0.75 | 0.41 | 0.86 | 0.88 |

| Pair | Mean ELF where the density is least |
| --- | --- |
| N–O | 0.85 |
| Sn–O | 0.29 |
| Mn–O | 0.12 |

Its maxima above 0.6 that lie over 0.45 Å from every nucleus mark bonding pairs, lone pairs, or the closed outer shell of an anion or a cation. One this close to a heavy atom can lie inside its core. In a void with almost no density the function is unreliable. Those over 0.5 Å beyond the nearest atom's covalent radius aren't listed. This is the highest beside each site.

| Nearest site | ELF | Fractional position | Distance (Å) | Next nearest | Its distance (Å) |
| --- | --- | --- | --- | --- | --- |
| O2 | 0.93 | 0.375 0.667 0.125 | 0.63 | N3 | 1.53 |
| O4 | 0.93 | 0.896 0.312 0.562 | 0.60 | N2 | 1.56 |
| O3 | 0.93 | 0.458 0.271 0.708 | 0.62 | N1 | 1.46 |
| O1 | 0.93 | 0.542 0.604 0.646 | 0.63 | N3 | 1.58 |
| O6 | 0.92 | 0.792 0.979 0.208 | 0.66 | N1 | 1.54 |
| O5 | 0.92 | 0.250 0.917 0.354 | 0.69 | N2 | 1.57 |
| O8 | 0.92 | 0.792 0.229 0.229 | 0.62 | N2 | 1.65 |
| O7 | 0.92 | 0.042 0.188 0.917 | 0.56 | N1 | 1.58 |
| O9 | 0.92 | 0.750 0.750 0.792 | 0.58 | N3 | 1.64 |
| N1 | 0.86 | 0.729 0.854 0.229 | 0.56 | O6 | 0.70 |
| N3 | 0.85 | 0.354 0.396 0.271 | 0.57 | O1 | 0.69 |
| N2 | 0.85 | 0.792 0.167 0.479 | 0.59 | O5 | 0.66 |
| Mn | 0.72 | 0.479 0.000 0.562 | 0.45 | O6 | 1.73 |

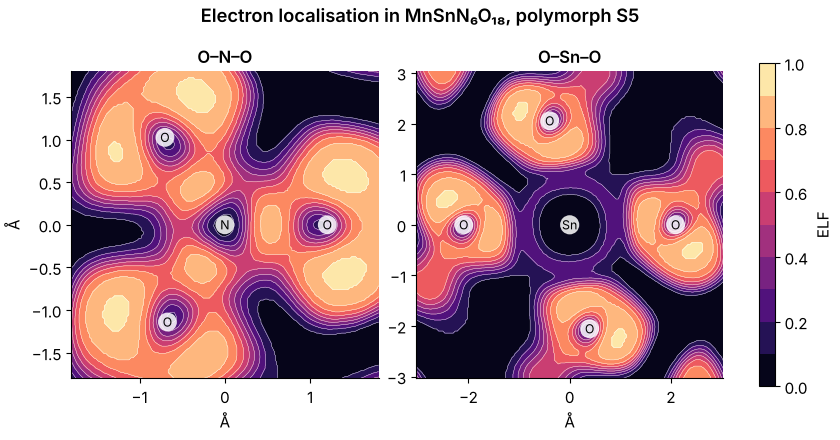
The electron localisation function of the valence electrons in planes through O–N–O and O–Sn–O. Atoms within 0.35 Å of a plane are labelled, and values inside their cores mean nothing. Any specks or ragged edges where the density is low are numerical noise.

VASP averages an electron's electrostatic energy in the smooth density over a small sphere round each nucleus. Between atoms of one element, a lower energy tends to bind the core electrons more tightly. It isn't a core level, which also feels exchange and correlation, and the true shape of the atom's own shells inside its sphere. So calculated core levels can split by more or less. These are VASP's values in eV, with the atoms in order of atomic number.

```
 average (electrostatic) potential at core
       1-131.2563       2-131.2390       3-131.3886       4-131.2390       5-131.2563
       6-131.3886       7-123.7156       8-123.5801       9-123.4683      10-123.4532
      11-123.4752      12-123.7156      13-123.5243      14-123.7975      15-123.7975
      16-123.7858      17-123.5243      18-123.4532      19-123.8819      20-123.4752
      21-123.7858      22-123.8819      23-123.5801      24-123.4683      25 -96.3150
      26 -85.2893
```

| Site | Energy at the core (eV) | Below the element's mean (eV) | Madelung potential of the Bader charges (V) | Of the nominal charges (V) |
| --- | --- | --- | --- | --- |
| Mn | -96.315 | 0.00 | -14.38 | -33.37 |
| Sn | -85.289 | 0.00 | -20.06 | -25.92 |
| N1 | -131.256 | -0.04 | -14.95 | -65.84 |
| N2 | -131.239 | -0.06 | -15.04 | -64.72 |
| N3 | -131.389 | +0.09 | -14.87 | -65.57 |
| O1 | -123.716 | +0.08 | +9.35 | +40.09 |
| O2 | -123.580 | -0.05 | +6.47 | +34.03 |
| O3 | -123.468 | -0.16 | +7.17 | +36.44 |
| O4 | -123.453 | -0.18 | +7.21 | +36.95 |
| O5 | -123.475 | -0.16 | +8.69 | +39.02 |
| O6 | -123.524 | -0.11 | +8.80 | +37.93 |
| O7 | -123.797 | +0.17 | +10.69 | +30.21 |
| O8 | -123.786 | +0.15 | +11.19 | +31.80 |
| O9 | -123.882 | +0.25 | +11.73 | +32.83 |

The Madelung potentials are Ewald sums over point charges at the other nuclei. A higher one binds electrons more tightly, but it leaves out the atom's own charge and the shapes of its neighbours, so it need not follow small shifts. Their energy, E = ½ Σ qV, is -4.98 eV per atom with the Bader charges and -65.84 with the nominal ones.

## Thermal expansion and heat capacity of polymorph S5

The phonons here are calculated in the learned interatomic potential that was used for the structure search.

A harmonic crystal doesn't expand. A real one does because its frequencies change with strain, so that straining it can lower the phonons' free energy at the cost of some elastic energy. Two routes are taken. The first expands to first order about the static structure, which gives every direction. The second finds the least of the free energy over several volumes, which also gives the bulk modulus against temperature, but it keeps the static shape of the cell at each volume. Neither includes the change of frequency that the phonons' own amplitudes bring.

### Polymorph S5

The structure (P-1, 26 atoms) was taken from DFT and relaxed again in the learned potential, since phonons need a structure at rest in the forces that are used. Its volume went from 12.368 to 12.430 Å³ per atom, a change of 0.5%, and the furthest that an atom moved within the cell was 0.055 Å. The conventional cell is then a = 7.150, b = 7.174 and c = 7.601 Å, with α = 63.0°, β = 72.1° and γ = 71.4°.

The force constants come from moving each of the 26 atoms of the primitive cell by ±0.02 Å along three axes, in a supercell of 3328 atoms whose shortest repeat is 36.3 Å. On a mesh of 8×8×8 wave vectors, which avoids Γ, the frequencies reach 49.28 THz and average 17.20 THz. The lowest is 0.20 THz, so none on this mesh is imaginary.

The softest interpolated modes were calculated again in supercells that hold their wave vectors, which are given in the conventional cell's reciprocal axes.

| q | Atoms in the supercell | Lowest mode as interpolated (THz) | Calculated directly (THz) |
| --- | --- | --- | --- |
| (1/8, 0, 1/8) | 208 | 0.14i | 0.20 |

The mesh's modes are spread as follows, per atom of the crystal. Each mode is divided among the elements by their shares of its kinetic energy.

| Frequency (THz) | All | N | O | Mn | Sn |
| --- | --- | --- | --- | --- | --- |
| 0.00 to 1.64 | 0.1187 | 0.0161 | 0.0716 | 0.0113 | 0.0197 |
| 1.64 to 3.29 | 0.2993 | 0.0355 | 0.2129 | 0.0268 | 0.0240 |
| 3.29 to 4.93 | 0.4367 | 0.0425 | 0.3570 | 0.0177 | 0.0195 |
| 4.93 to 6.57 | 0.3475 | 0.0307 | 0.2780 | 0.0242 | 0.0145 |
| 6.57 to 8.21 | 0.1809 | 0.0155 | 0.1290 | 0.0285 | 0.0080 |
| 8.21 to 9.86 | 0.0784 | 0.0061 | 0.0693 | 0.0029 | 0.0001 |
| 9.86 to 11.50 | 0.1361 | 0.0113 | 0.0980 | 0.0031 | 0.0236 |
| 11.50 to 13.14 | 0.0177 | 0.0015 | 0.0117 | 0.0004 | 0.0042 |
| 21.36 to 23.00 | 0.3516 | 0.0304 | 0.3205 | 0.0001 | 0.0006 |
| 23.00 to 24.64 | 0.3407 | 0.1744 | 0.1653 | 0.0001 | 0.0010 |
| 29.57 to 31.22 | 0.1519 | 0.0285 | 0.1233 | 0.0001 | 0.0000 |
| 31.22 to 32.86 | 0.0789 | 0.0082 | 0.0707 | 0.0000 | 0.0000 |
| 37.79 to 39.43 | 0.1261 | 0.0724 | 0.0536 | 0.0000 | 0.0001 |
| 39.43 to 41.07 | 0.0663 | 0.0396 | 0.0266 | 0.0000 | 0.0000 |
| 41.07 to 42.72 | 0.0385 | 0.0240 | 0.0145 | 0.0000 | 0.0000 |
| 46.00 to 47.64 | 0.1019 | 0.0688 | 0.0331 | 0.0000 | 0.0000 |
| 47.64 to 49.29 | 0.1289 | 0.0871 | 0.0418 | 0.0000 | 0.0000 |

#### Heat capacity and entropy

With x = hν/kT, a mode adds k·x²eˣ/(eˣ − 1)² to the heat capacity, k[x/(eˣ − 1) − ln(1 − e⁻ˣ)] to the entropy, and hν/2 + kT ln(1 − e⁻ˣ) to the free energy. These are averaged over the mesh, and given per atom. The mean square frequency is 510.80 THz², which corresponds to a Debye temperature of (h/k)·√(5⟨ν²⟩/3) = 1400 K.

| T (K) | Free energy (meV) | Energy (meV) | Entropy (k) | Cv (k) | Cv (J/(g K)) |
| --- | --- | --- | --- | --- | --- |
| 0 | 106.70 | 106.70 | 0.0000 | 0.0000 | 0.0000 |
| 30 | 106.62 | 106.89 | 0.1043 | 0.2199 | 0.0871 |
| 40 | 106.50 | 107.14 | 0.1858 | 0.3540 | 0.1402 |
| 50 | 106.30 | 107.50 | 0.2795 | 0.4903 | 0.1942 |
| 75 | 105.42 | 108.89 | 0.5372 | 0.7879 | 0.3121 |
| 100 | 103.98 | 110.84 | 0.7954 | 1.0051 | 0.3982 |
| 125 | 102.01 | 113.18 | 1.0375 | 1.1630 | 0.4607 |
| 150 | 99.53 | 115.82 | 1.2608 | 1.2863 | 0.5096 |
| 200 | 93.22 | 121.81 | 1.6593 | 1.4872 | 0.5892 |
| 250 | 85.30 | 128.60 | 2.0103 | 1.6623 | 0.6586 |
| 300 | 75.94 | 136.11 | 2.3276 | 1.8203 | 0.7212 |
| 350 | 65.28 | 144.27 | 2.6190 | 1.9614 | 0.7770 |
| 400 | 53.40 | 152.99 | 2.8892 | 2.0856 | 0.8262 |
| 450 | 40.40 | 162.22 | 3.1413 | 2.1938 | 0.8691 |
| 500 | 26.36 | 171.88 | 3.3774 | 2.2876 | 0.9063 |
| 600 | −4.64 | 192.27 | 3.8084 | 2.4381 | 0.9659 |
| 700 | −39.15 | 213.79 | 4.1931 | 2.5502 | 1.0103 |
| 800 | −76.80 | 236.14 | 4.5394 | 2.6342 | 1.0436 |
| 900 | −117.29 | 259.13 | 4.8535 | 2.6981 | 1.0689 |
| 1000 | −160.37 | 282.60 | 5.1404 | 2.7474 | 1.0884 |

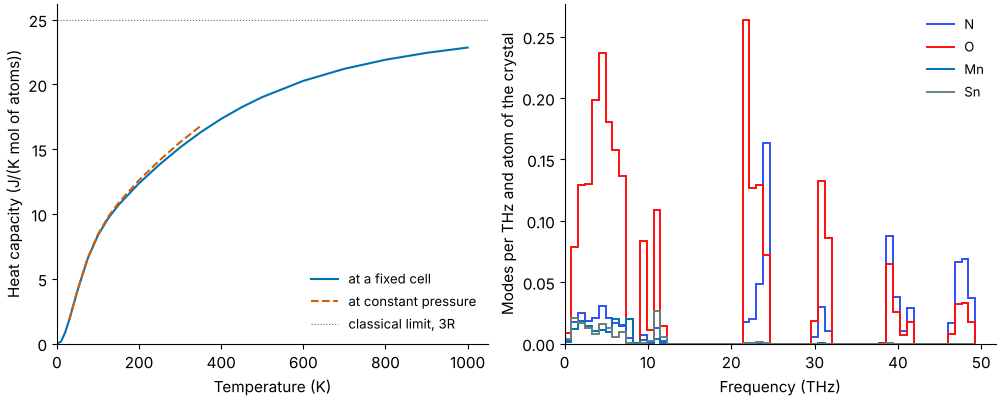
The lattice's heat capacity in S5 (left), and the density of the phonons from which it comes, divided among the elements by their shares of each mode's kinetic energy (right). The curve at constant pressure ends before the strain from warming passes 1.7% in the mean or 3% in one direction.

#### Stiffness

The cell was strained by ±0.6% in each of the six Voigt directions, with shears as engineering strains, and its atoms were relaxed each time. x, y and z are the Cartesian axes in which the conventional cell's unit vectors are a = (1.000, 0.000, 0.000), b = (0.318, 0.948, 0.000), c = (0.308, 0.376, 0.874). Stresses are in GPa, and positive in tension.

| Strain | xx | yy | zz | yz | xz | xy | Energy (meV/atom) | Largest shift (Å) |
| --- | --- | --- | --- | --- | --- | --- | --- | --- |
| +xx | 0.157 | 0.028 | 0.067 | −0.014 | 0.004 | 0.032 | 0.037 | 0.020 |
| −xx | −0.171 | −0.029 | −0.071 | 0.014 | −0.005 | −0.031 | 0.039 | 0.019 |
| +yy | 0.026 | 0.292 | 0.112 | 0.098 | −0.067 | −0.025 | 0.067 | 0.019 |
| −yy | −0.031 | −0.306 | −0.122 | −0.101 | 0.071 | 0.025 | 0.071 | 0.019 |
| +zz | 0.066 | 0.113 | 0.184 | 0.024 | −0.041 | −0.053 | 0.041 | 0.022 |
| −zz | −0.071 | −0.121 | −0.192 | −0.025 | 0.043 | 0.055 | 0.042 | 0.022 |
| +yz | −0.014 | 0.099 | 0.025 | 0.130 | −0.023 | −0.041 | 0.028 | 0.012 |
| −yz | 0.013 | −0.100 | −0.025 | −0.129 | 0.023 | 0.042 | 0.028 | 0.013 |
| +xz | 0.005 | −0.068 | −0.041 | −0.023 | 0.077 | 0.014 | 0.016 | 0.013 |
| −xz | −0.005 | 0.069 | 0.043 | 0.023 | −0.077 | −0.014 | 0.018 | 0.013 |
| +xy | 0.031 | −0.026 | −0.054 | −0.041 | 0.014 | 0.070 | 0.014 | 0.012 |
| −xy | −0.032 | 0.024 | 0.054 | 0.042 | −0.014 | −0.071 | 0.014 | 0.012 |

Each column of the stiffness is the difference between two such stresses over 0.012. So C₁₁ = (0.157 − (−0.171))/0.012 = 27.3 GPa. Making the matrix symmetric and giving it the relaxed structure's symmetry changes no entry by more than 0.1 GPa.

| C (GPa) | xx | yy | zz | yz | xz | xy |
| --- | --- | --- | --- | --- | --- | --- |
| xx | 27.3 | 4.7 | 11.4 | −2.3 | 0.8 | 5.2 |
| yy | 4.7 | 49.9 | 19.5 | 16.6 | −11.4 | −4.2 |
| zz | 11.4 | 19.5 | 31.4 | 4.1 | −7.0 | −9.0 |
| yz | −2.3 | 16.6 | 4.1 | 21.6 | −3.8 | −6.9 |
| xz | 0.8 | −11.4 | −7.0 | −3.8 | 12.8 | 2.3 |
| xy | 5.2 | −4.2 | −9.0 | −6.9 | 2.3 | 11.8 |

Its least eigenvalue is 2.6 GPa, so it resists every strain. Its inverse is the compliance S, and one over the sum of S's upper left nine entries is the static bulk modulus under even pressure, 16.2 GPa.

#### Grüneisen parameters

The force constants were calculated again in each of the twelve strained cells. A mode with eigenvector e and angular frequency ω then has γᵢ = −⟨e|∂D/∂εᵢ|e⟩/(2ω²) = −∂ln ω/∂εᵢ, where D is the dynamical matrix, and its volume parameter is the mean of γ along x, y and z. The optical modes at Γ are these. Modes within 0.005 THz share their mean. No separate long-range electric term is added to the phonons, so the splitting of longitudinal from transverse optical modes is missing at Γ and rough near it.

| Mode | THz | Mostly | γ xx | γ yy | γ zz | γ volume |
| --- | --- | --- | --- | --- | --- | --- |
| 4 | 1.62 | O 87% | 5.14 | −0.94 | 1.87 | 2.02 |
| 5 | 1.74 | O 71% | 2.50 | −5.16 | −1.52 | −1.39 |
| 6 | 2.10 | O 80% | 3.16 | −2.31 | 1.15 | 0.67 |
| 7 | 2.42 | O 59% | −0.46 | −1.97 | −0.50 | −0.98 |
| 8 | 2.65 | O 74% | 2.13 | 1.50 | 1.41 | 1.68 |
| 9 | 2.78 | O 50% | −1.01 | 0.19 | −0.67 | −0.50 |
| 10 | 2.95 | O 89% | 1.62 | −0.88 | 1.08 | 0.61 |
| 11 | 3.16 | O 68% | 2.78 | 0.51 | 1.70 | 1.66 |
| 12 | 3.41 | O 91% | 1.19 | −0.67 | 0.72 | 0.41 |
| 13 | 3.58 | O 67% | 1.28 | 0.47 | 0.51 | 0.76 |
| 14 | 3.68 | O 89% | 1.05 | 0.88 | −0.52 | 0.47 |
| 15 | 3.88 | O 80% | 1.41 | −0.24 | −0.21 | 0.32 |
| 16 | 3.96 | O 91% | 1.78 | 1.26 | 1.38 | 1.47 |
| 17 | 4.09 | O 79% | 1.64 | −0.40 | 0.74 | 0.66 |
| 18 | 4.23 | O 92% | 1.24 | 0.43 | 0.62 | 0.76 |
| 19 | 4.34 | O 81% | 0.83 | 0.09 | 0.28 | 0.40 |
| 20 | 4.40 | O 69% | 0.38 | 0.16 | 0.49 | 0.34 |
| 21 | 4.73 | O 81% | 0.40 | −0.16 | 1.03 | 0.42 |
| 22 | 4.92 | O 87% | 1.27 | 0.57 | 0.50 | 0.78 |
| 23 | 4.98 | O 70% | 0.78 | 1.23 | 0.37 | 0.79 |
| 24 | 5.15 | O 87% | 1.14 | −0.15 | 0.32 | 0.43 |
| 25 | 5.17 | O 89% | 1.11 | 0.57 | 0.98 | 0.89 |
| 26 | 5.31 | O 75% | 1.10 | −0.28 | 0.32 | 0.38 |
| 27 | 5.59 | O 88% | 0.96 | 0.75 | 1.10 | 0.94 |
| 28 | 5.89 | O 74% | 1.05 | 0.48 | 0.36 | 0.63 |
| 29 | 6.22 | O 92% | 0.43 | 0.43 | 0.19 | 0.35 |
| 30 | 6.27 | O 72% | 0.63 | −0.68 | −0.58 | −0.21 |
| 31 | 6.45 | O 88% | 1.17 | 0.93 | 0.59 | 0.89 |
| 32 | 6.59 | O 78% | 0.85 | 0.73 | 0.12 | 0.57 |
| 33 | 6.81 | O 83% | 0.93 | 1.18 | 0.54 | 0.88 |
| 34 | 6.89 | O 91% | 0.81 | 0.51 | 0.24 | 0.52 |
| 35 | 7.22 | O 41% | 0.07 | 1.78 | 0.61 | 0.82 |
| 36 | 8.00 | O 45% | 0.41 | 0.48 | 0.85 | 0.58 |
| 37 | 9.23 | O 93% | 0.86 | 0.40 | 0.18 | 0.48 |
| 38 | 9.55 | O 93% | 0.88 | 0.74 | 0.61 | 0.74 |
| 39 | 10.67 | O 87% | 0.27 | 1.19 | 0.58 | 0.68 |
| 40 | 10.71 | O 68% | 0.44 | 0.49 | 0.46 | 0.47 |
| 41 | 11.10 | O 67% | 1.12 | 0.08 | 0.34 | 0.51 |
| 42 | 11.49 | O 68% | −0.06 | 1.73 | 0.79 | 0.82 |
| 43 | 21.58 | O 95% | 0.05 | 0.12 | 0.03 | 0.07 |
| 44 | 21.59 | O 96% | 0.03 | 0.06 | 0.02 | 0.04 |
| 45 | 21.69 | O 93% | −0.01 | 0.05 | 0.03 | 0.02 |
| 46 | 21.78 | O 93% | 0.03 | 0.10 | 0.08 | 0.07 |
| 47 | 21.94 | O 93% | −0.02 | 0.01 | 0.02 | 0.00 |
| 48 | 22.09 | O 94% | 0.00 | 0.03 | 0.05 | 0.03 |
| 49 | 22.54 | O 87% | −0.04 | −0.03 | 0.22 | 0.05 |
| 50 | 22.59 | O 84% | −0.06 | −0.04 | 0.21 | 0.03 |
| 51 | 22.93 | O 88% | 0.12 | 0.11 | 0.20 | 0.14 |
| 52 | 22.99 | O 84% | 0.08 | 0.11 | 0.18 | 0.12 |
| 53 | 23.16 | O 89% | 0.00 | 0.35 | 0.16 | 0.17 |
| 54 | 23.25 | O 84% | −0.01 | 0.34 | 0.15 | 0.16 |
| 55 | 23.81 | N 67% | 0.07 | 0.04 | 0.02 | 0.04 |
| 56 | 23.88 | N 72% | −0.02 | 0.13 | 0.03 | 0.05 |
| 57 | 23.88 | N 72% | 0.02 | 0.08 | 0.04 | 0.05 |
| 58 | 23.95 | N 64% | 0.11 | 0.06 | 0.01 | 0.06 |
| 59 | 23.96 | N 73% | 0.11 | 0.06 | 0.01 | 0.06 |
| 60 | 24.09 | N 68% | 0.18 | 0.04 | 0.02 | 0.08 |
| 61 | 30.24 | O 77% | −0.12 | 0.11 | 0.13 | 0.04 |
| 62 | 30.57 | O 79% | −0.05 | 0.05 | 0.09 | 0.03 |
| 63 | 30.69 | O 81% | 0.05 | 0.20 | 0.15 | 0.13 |
| 64 | 30.76 | O 82% | 0.02 | 0.21 | 0.16 | 0.13 |
| 65 | 31.40 | O 88% | 0.02 | 0.26 | 0.21 | 0.16 |
| 66 | 31.73 | O 91% | 0.01 | 0.19 | 0.16 | 0.12 |
| 67 | 38.66 | N 56% | 0.06 | 0.22 | 0.08 | 0.12 |
| 68 | 38.75 | N 57% | 0.06 | 0.03 | 0.07 | 0.05 |
| 69 | 38.93 | N 57% | 0.00 | 0.13 | 0.07 | 0.07 |
| 70 | 39.26 | N 56% | 0.13 | −0.01 | 0.05 | 0.06 |
| 71 | 39.92 | N 62% | 0.04 | 0.31 | 0.16 | 0.17 |
| 72 | 41.25 | N 62% | −0.03 | 0.18 | 0.07 | 0.08 |
| 73 | 46.78 | N 67% | 0.00 | 0.02 | 0.00 | 0.01 |
| 74 | 46.89 | N 68% | 0.02 | 0.02 | 0.06 | 0.04 |
| 75 | 47.63 | N 67% | 0.06 | 0.08 | 0.02 | 0.05 |
| 76 | 47.84 | N 68% | 0.02 | 0.01 | 0.02 | 0.02 |
| 77 | 48.42 | N 67% | 0.09 | 0.00 | 0.03 | 0.04 |
| 78 | 48.48 | N 67% | 0.09 | 0.02 | 0.09 | 0.07 |

Over the whole mesh, with the branches numbered by frequency at each wave vector:

| Branch | Range (THz) | Mean γ | Its standard deviation | Heat capacity at 300 K (k) | Mostly |
| --- | --- | --- | --- | --- | --- |
| 1 | 0.20 to 1.45 | 0.86 | 1.23 | 0.998 | O 56% |
| 2 | 0.27 to 1.54 | 0.69 | 0.95 | 0.997 | O 59% |
| 3 | 0.39 to 1.83 | 0.98 | 0.81 | 0.995 | O 64% |
| 4 | 1.49 to 1.91 | 1.55 | 0.73 | 0.994 | O 70% |
| 5 | 1.65 to 2.13 | 1.47 | 0.79 | 0.992 | O 69% |
| 6 | 1.78 to 2.37 | 1.18 | 0.61 | 0.990 | O 69% |
| 7 | 2.17 to 2.59 | 0.93 | 0.62 | 0.988 | O 67% |
| 8 | 2.27 to 2.76 | 0.65 | 0.47 | 0.986 | O 68% |
| 9 | 2.53 to 2.94 | 0.90 | 0.43 | 0.984 | O 74% |
| 10 | 2.69 to 3.18 | 1.15 | 0.32 | 0.982 | O 76% |
| 11 | 3.03 to 3.37 | 0.77 | 0.50 | 0.978 | O 79% |
| 12 | 3.20 to 3.51 | 0.57 | 0.39 | 0.976 | O 80% |
| 13 | 3.38 to 3.71 | 0.39 | 0.32 | 0.974 | O 85% |
| 14 | 3.65 to 3.86 | 0.66 | 0.29 | 0.970 | O 84% |
| 15 | 3.70 to 4.02 | 0.63 | 0.27 | 0.968 | O 84% |
| 16 | 3.95 to 4.21 | 0.70 | 0.32 | 0.965 | O 84% |
| 17 | 4.05 to 4.37 | 0.80 | 0.25 | 0.964 | O 84% |
| 18 | 4.18 to 4.55 | 0.78 | 0.24 | 0.961 | O 82% |
| 19 | 4.31 to 4.66 | 0.71 | 0.32 | 0.959 | O 79% |
| 20 | 4.41 to 4.76 | 0.68 | 0.23 | 0.956 | O 77% |
| 21 | 4.59 to 4.86 | 0.67 | 0.23 | 0.954 | O 80% |
| 22 | 4.72 to 4.98 | 0.68 | 0.23 | 0.951 | O 81% |
| 23 | 4.84 to 5.17 | 0.72 | 0.19 | 0.949 | O 79% |
| 24 | 4.94 to 5.26 | 0.59 | 0.24 | 0.946 | O 81% |
| 25 | 5.18 to 5.54 | 0.50 | 0.25 | 0.941 | O 81% |
| 26 | 5.33 to 5.66 | 0.68 | 0.21 | 0.938 | O 82% |
| 27 | 5.52 to 5.85 | 0.71 | 0.19 | 0.934 | O 83% |
| 28 | 5.62 to 6.04 | 0.53 | 0.22 | 0.930 | O 79% |
| 29 | 5.95 to 6.25 | 0.29 | 0.26 | 0.924 | O 79% |
| 30 | 6.09 to 6.42 | 0.52 | 0.26 | 0.920 | O 80% |
| 31 | 6.32 to 6.61 | 0.49 | 0.25 | 0.916 | O 76% |
| 32 | 6.45 to 6.79 | 0.43 | 0.22 | 0.912 | O 83% |
| 33 | 6.56 to 6.89 | 0.52 | 0.18 | 0.908 | O 84% |
| 34 | 6.68 to 7.00 | 0.45 | 0.19 | 0.906 | O 83% |
| 35 | 6.81 to 7.36 | 0.70 | 0.25 | 0.900 | O 63% |
| 36 | 7.87 to 8.29 | 0.54 | 0.10 | 0.873 | O 45% |
| 37 | 9.23 to 9.42 | 0.51 | 0.04 | 0.833 | O 91% |
| 38 | 9.55 to 9.80 | 0.70 | 0.04 | 0.822 | O 88% |
| 39 | 10.61 to 10.85 | 0.53 | 0.10 | 0.788 | O 74% |
| 40 | 10.71 to 11.04 | 0.69 | 0.15 | 0.783 | O 77% |
| 41 | 11.05 to 11.36 | 0.52 | 0.06 | 0.771 | O 67% |
| 42 | 11.44 to 11.82 | 0.77 | 0.08 | 0.759 | O 67% |
| 43 | 21.52 to 21.58 | 0.06 | 0.01 | 0.404 | O 95% |
| 44 | 21.57 to 21.63 | 0.06 | 0.01 | 0.402 | O 96% |
| 45 | 21.69 to 21.75 | 0.02 | 0.01 | 0.398 | O 93% |
| 46 | 21.74 to 21.84 | 0.05 | 0.01 | 0.396 | O 93% |
| 47 | 21.92 to 21.98 | 0.00 | 0.01 | 0.391 | O 93% |
| 48 | 22.06 to 22.13 | 0.03 | 0.01 | 0.387 | O 93% |
| 49 | 22.53 to 22.58 | 0.04 | 0.00 | 0.373 | O 87% |
| 50 | 22.59 to 22.66 | 0.04 | 0.00 | 0.371 | O 85% |
| 51 | 22.91 to 22.95 | 0.14 | 0.00 | 0.361 | O 87% |
| 52 | 22.99 to 23.05 | 0.14 | 0.01 | 0.359 | O 86% |
| 53 | 23.14 to 23.18 | 0.16 | 0.00 | 0.355 | O 88% |
| 54 | 23.24 to 23.28 | 0.16 | 0.00 | 0.352 | O 85% |
| 55 | 23.77 to 23.83 | 0.04 | 0.00 | 0.337 | N 69% |
| 56 | 23.86 to 23.91 | 0.05 | 0.00 | 0.334 | N 71% |
| 57 | 23.88 to 23.93 | 0.05 | 0.00 | 0.334 | N 71% |
| 58 | 23.93 to 23.96 | 0.05 | 0.01 | 0.333 | N 70% |
| 59 | 23.95 to 24.00 | 0.06 | 0.01 | 0.332 | N 69% |
| 60 | 24.09 to 24.12 | 0.09 | 0.00 | 0.328 | N 67% |
| 61 | 30.25 to 30.55 | 0.03 | 0.01 | 0.186 | O 78% |
| 62 | 30.45 to 30.70 | 0.06 | 0.03 | 0.182 | O 80% |
| 63 | 30.66 to 30.96 | 0.13 | 0.02 | 0.179 | O 82% |
| 64 | 30.77 to 31.30 | 0.10 | 0.02 | 0.175 | O 84% |
| 65 | 31.29 to 31.57 | 0.16 | 0.02 | 0.168 | O 88% |
| 66 | 31.71 to 31.80 | 0.12 | 0.00 | 0.163 | O 92% |
| 67 | 38.59 to 38.90 | 0.07 | 0.02 | 0.078 | N 56% |
| 68 | 38.73 to 39.19 | 0.07 | 0.02 | 0.077 | N 58% |
| 69 | 38.94 to 39.42 | 0.07 | 0.02 | 0.075 | N 58% |
| 70 | 39.23 to 39.87 | 0.11 | 0.03 | 0.072 | N 59% |
| 71 | 39.69 to 40.79 | 0.11 | 0.02 | 0.067 | N 60% |
| 72 | 41.22 to 41.59 | 0.10 | 0.01 | 0.058 | N 62% |
| 73 | 46.61 to 47.02 | 0.01 | 0.01 | 0.031 | N 68% |
| 74 | 46.94 to 47.64 | 0.04 | 0.01 | 0.030 | N 67% |
| 75 | 47.44 to 47.80 | 0.05 | 0.01 | 0.029 | N 67% |
| 76 | 47.63 to 48.33 | 0.04 | 0.01 | 0.028 | N 68% |
| 77 | 48.28 to 48.59 | 0.06 | 0.01 | 0.026 | N 67% |
| 78 | 48.48 to 49.28 | 0.05 | 0.01 | 0.025 | N 68% |

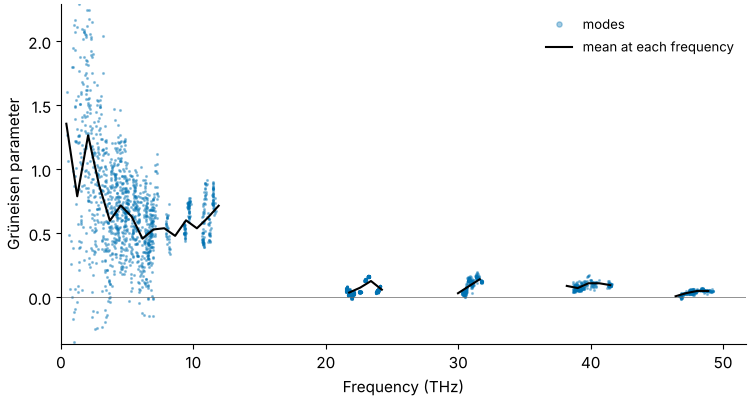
The volume Grüneisen parameters of 2,500 modes of S5 picked at random from the mesh, of which 28 lie outside the plot. A positive one softens as the crystal swells. Modes with a negative one hold 3.1% of the heat capacity at 300 K.

#### Expansion to first order

Warming at a fixed cell builds up a thermal pressure, positive in compression, whose slope with temperature is Σ c·γᵢ/V over the modes, where c is a mode's heat capacity. Letting the cell yield turns that into α = S·Σ c·γ/V. At 300 K, Cv = 1.8203 k per atom and V = 12.430 Å³ per atom, so Cv/V = 2.0220 MPa/K.

| Direction | γ, weighted by heat capacity | Thermal pressure's slope (MPa/K) | α (10⁻⁶/K) |
| --- | --- | --- | --- |
| xx | 1.050 | 2.124 | 94.97 |
| yy | 0.258 | 0.522 | 1.59 |
| zz | 0.506 | 1.022 | −19.77 |
| yz | 0.053 | 0.107 | 0.06 |
| xz | −0.060 | −0.122 | −16.29 |
| xy | 0.044 | 0.089 | −45.67 |

The first three add up to a volume coefficient of 76.8×10⁻⁶/K, and the shears are engineering strains. The tensor's principal values are −20.5, −3.5, 100.8×10⁻⁶/K. Zero-point motion alone swells the static cell by 1.20% in volume. The heat capacity at constant pressure adds T·V·α·C·α, which is 0.0487 k per atom at 300 K.

| T (K) | γ = αBV/Cv | α along a (10⁻⁶/K) | along b | along c | α volume | Volume over the static one (%) | Cp (J/(K mol of atoms)) |
| --- | --- | --- | --- | --- | --- | --- | --- |
| 30 | 1.130 | 29.51 | −5.54 | −10.30 | 17.05 | 1.217 | 1.832 |
| 40 | 1.041 | 39.38 | −6.40 | −10.64 | 25.28 | 1.239 | 2.951 |
| 50 | 0.972 | 47.76 | −6.64 | −10.70 | 32.69 | 1.268 | 4.093 |
| 75 | 0.867 | 63.48 | −6.23 | −11.29 | 46.86 | 1.368 | 6.595 |
| 100 | 0.813 | 73.77 | −5.55 | −12.47 | 56.08 | 1.498 | 8.437 |
| 125 | 0.780 | 80.62 | −4.95 | −13.66 | 62.20 | 1.646 | 9.789 |
| 150 | 0.752 | 85.26 | −4.46 | −14.60 | 66.42 | 1.807 | 10.855 |
| 200 | 0.702 | 90.71 | −3.72 | −15.59 | 71.67 | 2.154 | 12.608 |
| 250 | 0.655 | 93.48 | −3.16 | −15.76 | 74.77 | 2.521 | 14.146 |
| 300 | 0.615 | 94.98 | −2.72 | −15.54 | 76.80 | 2.900 | 15.540 |
| 350 | 0.581 | 95.85 | −2.37 | −15.17 | 78.23 | 3.288 | 16.792 |

Under 30 K the mesh is too coarse for the few modes that count. By 400 K the strain from warming has passed 1.7% in the mean or 3% in one direction, and a theory of first order gives no value.

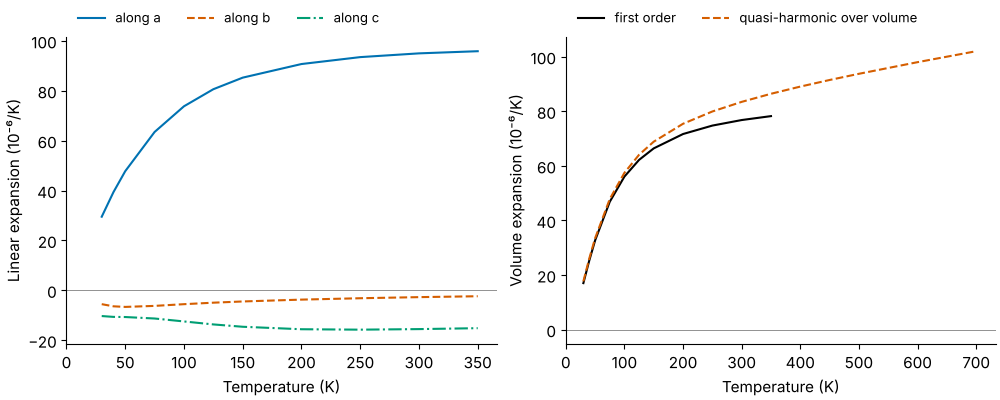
The coefficients of thermal expansion of S5, along the conventional cell's axes to first order (left) and of its volume (right). The first-order curves end before the strain from warming passes 1.7% in the mean or 3% in one direction. The quasi-harmonic curve ends where its least free energy leaves the volumes in the fit, or at 1,000 K.

#### The quasi-harmonic approximation over volume

At each of these volumes the cell's shape and the atoms were relaxed in the static potential, and the phonons were calculated again. Energies are in meV per atom, the static one being measured from the static minimum.

| Change (%) | Volume (Å³/atom) | Static energy | Static pressure (GPa) | Lowest mode (THz) | Mean (THz) | Phonons' free energy at 0 K | 300 K | 600 K | 900 K | In the fit |
| --- | --- | --- | --- | --- | --- | --- | --- | --- | --- | --- |
| −3.5 | 11.995 | 0.85 | 0.654 | 0.22 | 17.292 | 107.27 | 77.23 | −2.31 | −113.88 | yes |
| −2.0 | 12.181 | 0.27 | 0.352 | 0.21 | 17.251 | 107.02 | 76.67 | −3.31 | −115.34 | yes |
| −1.0 | 12.305 | 0.06 | 0.169 | 0.20 | 17.225 | 106.86 | 76.31 | −3.97 | −116.31 | yes |
| 0.0 | 12.430 | 0.00 | 0.000 | 0.21 | 17.200 | 106.70 | 75.94 | −4.65 | −117.30 | yes |
| 1.0 | 12.554 | 0.06 | −0.155 | 0.21 | 17.177 | 106.56 | 75.59 | −5.29 | −118.24 | yes |
| 2.0 | 12.678 | 0.24 | −0.297 | 0.18 | 17.154 | 106.42 | 75.23 | −5.94 | −119.19 | yes |
| 3.5 | 12.865 | 0.70 | −0.486 | 0.17 | 17.123 | 106.22 | 74.73 | −6.88 | −120.58 | yes |
| 5.0 | 13.051 | 1.36 | −0.650 | 0.17 | 17.094 | 106.05 | 74.25 | −7.76 | −121.89 | yes |
| 7.0 | 13.300 | 2.52 | −0.836 | 0.12 | 17.061 | 105.84 | 73.66 | −8.86 | −123.50 | yes |
| 9.5 | 13.610 | 4.32 | −1.019 | 0.02i | 17.023 | 105.60 | 73.00 | −10.10 | −125.34 | no |

Modes that are imaginary or under 0.1 THz are left out of the sums, and take their entropy with them. So the fit uses the longest run of volumes round the static one in which a real lowest mode keeps a third of its frequency, the share that is left out changes by under 0.05%, the cell relaxed, and the results lie on smooth curves.

The static energy is fitted by a third-order Birch–Murnaghan curve, which gives the calculated pressures within 0.01 GPa, and the phonons' free energy by a parabola, which misses it at 300 K by at most 0.012 meV per atom. Their sum F is least at the equilibrium volume. There B = V·∂²F/∂V², α = (∂s/∂V)/B with s the entropy, and Cp = Cv + T·V·B·α².

| T (K) | Volume (Å³/atom) | B (GPa) | α volume (10⁻⁶/K) | The same to first order | Cp (J/(K mol of atoms)) |
| --- | --- | --- | --- | --- | --- |
| 0 | 12.5763 | 15.7 | 0.0 | 0.0 | 0.000 |
| 50 | 12.5855 | 15.6 | 33.5 | 32.7 | 4.135 |
| 75 | 12.5982 | 15.4 | 47.9 | 46.9 | 6.625 |
| 100 | 12.6152 | 15.3 | 57.5 | 56.1 | 8.447 |
| 125 | 12.6344 | 15.1 | 64.1 | 62.2 | 9.776 |
| 150 | 12.6553 | 14.9 | 68.9 | 66.4 | 10.820 |
| 200 | 12.7013 | 14.6 | 75.4 | 71.7 | 12.532 |
| 250 | 12.7506 | 14.3 | 79.9 | 74.8 | 14.032 |
| 300 | 12.8031 | 13.9 | 83.5 | 76.8 | 15.393 |
| 350 | 12.8576 | 13.6 | 86.4 | 78.2 | 16.615 |
| 400 | 12.9140 | 13.2 | 89.1 | none | 17.698 |
| 450 | 12.9724 | 12.9 | 91.5 | none | 18.650 |
| 500 | 13.0325 | 12.5 | 93.7 | none | 19.482 |
| 600 | 13.1581 | 11.9 | 98.0 | none | 20.841 |
| 700 | 13.2905 | 11.2 | 102.0 | none | 21.883 |

By 800 K the least free energy has left the volumes in the fit, and no value is given.

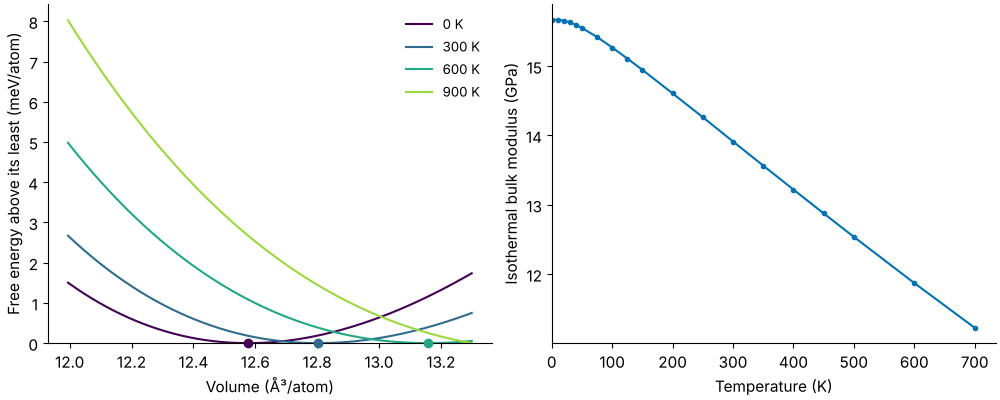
The fitted quasi-harmonic free energy of S5 against volume, each curve measured from its own lowest value, with a dot on each minimum that lies inside the range (left). The bulk modulus is the curvature at the minimum (right).

#### Error bars

The first-order calculation was repeated with a supercell of 1274 atoms, a mesh of 6×6×6 and strains of ±1.0%. Its lowest mode is 0.21 THz. At 300 K the two runs give the following.

| Run | α along a (10⁻⁶/K) | along b | along c | α volume | γ = αBV/Cv | Static B (GPa) | Cp (J/(K mol of atoms)) | Entropy (J/(K mol of atoms)) |
| --- | --- | --- | --- | --- | --- | --- | --- | --- |
| Main | 94.98 | −2.72 | −15.54 | 76.80 | 0.61 | 16.19 | 15.54 | 19.35 |
| Repeated | 97.53 | −3.41 | −18.26 | 76.80 | 0.62 | 16.21 | 15.55 | 19.36 |

The fit over volume was repeated without an outer volume.

| Fit | B (GPa) | α volume (10⁻⁶/K) |
| --- | --- | --- |
| All volumes | 13.91 | 83.45 |
| Without the smallest | 14.09 | 82.47 |
| Without the largest | 13.68 | 86.56 |

| Value | Source | Arithmetic | Change |
| --- | --- | --- | --- |
| Volume expansion, first order (10⁻⁶/K) | supercell, mesh and strain | 76.80 − 76.80 | 0.00 |
| Volume expansion, first order (10⁻⁶/K) | the two theories | 83.45 − 76.80 | 6.65 |
| Volume expansion, quasi-harmonic over volume (10⁻⁶/K) | the two theories | 76.80 − 83.45 | −6.65 |
| Volume expansion, quasi-harmonic over volume (10⁻⁶/K) | the fit's range | 86.56 − 83.45 | 3.11 |
| Grüneisen parameter, αBV/Cv | supercell, mesh and strain | 0.62 − 0.61 | 0.01 |
| Grüneisen parameter, αBV/Cv | the two theories | 6.65 × 0.0080, which is BV/Cv in 10⁶ K | 0.05 |
| Cp (J/(K mol of atoms)) | supercell, mesh and strain | 15.55 − 15.54 | 0.01 |
| Cp (J/(K mol of atoms)) | the expansion's bar | 2 × 6.65/124.76 × 0.40, which is Cp − Cv; 124.76 is the sum of the principal expansions without their signs | 0.04 |
| Vibrational entropy (J/(K mol of atoms)) | supercell, mesh and strain | 19.36 − 19.35 | 0.01 |
| Static bulk modulus (GPa) | supercell, mesh and strain | 16.21 − 16.19 | 0.02 |
| Bulk modulus, quasi-harmonic over volume (GPa) | the fit's range | 13.68 − 13.91 | −0.23 |

A value's bar is the root of the sum of the squares of its changes, and at least one in the last place that is printed.

### The polymorph's values

| At 300 K | Value | Error bar | The bar covers |
| --- | --- | --- | --- |
| Volume expansion, first order (10⁻⁶/K) | 76.8 | ±6.7 | supercell, mesh and strain; the two theories |
| Volume expansion, quasi-harmonic over volume (10⁻⁶/K) | 83.5 | ±7.3 | the two theories; the fit's range |
| Grüneisen parameter, αBV/Cv | 0.61 | ±0.05 | supercell, mesh and strain; the two theories |
| Cp (J/(K mol of atoms)) | 15.54 | ±0.04 | supercell, mesh and strain; the expansion's bar |
| Vibrational entropy (J/(K mol of atoms)) | 19.35 | ±0.01 | supercell, mesh and strain |
| Static bulk modulus (GPa) | 16.2 | ±0.1 | supercell, mesh and strain |
| Bulk modulus, quasi-harmonic over volume (GPa) | 13.9 | ±0.2 | the fit's range |
| Cp (J/(g K)) | 0.740 | ±0.002 | supercell, mesh and strain; the expansion's bar |
| Debye temperature of the hot limit, from the mean square frequency (K) | 1400 | not calculated | nothing |

The linear expansion of S5 at 300 K, to first order and in 10⁻⁶/K, is:

| Run | Along a | Along b | Along c | Least principal value | Middle | Greatest |
| --- | --- | --- | --- | --- | --- | --- |
| Main | 95.0 | −2.7 | −15.5 | −20.5 | −3.5 | 100.8 |
| Repeated with other settings | 97.5 | −3.4 | −18.3 | −23.2 | −4.0 | 104.0 |

As a test, six supercells were drawn from the harmonic phonons' own distribution of displacements, with zero-point motion. This is the rms force that the harmonic constants miss in them, as a share of the whole, at the first of 100, 300 and 600 K where it passes 40%. The test's supercell is smaller than the phonons', and has harmonic constants of its own. A large share need not shift an element's mean frequency much.

| T (K) | All atoms of S5 | N | O | Mn | Sn |
| --- | --- | --- | --- | --- | --- |
| 300 | 38% | 27% | 46% | 38% | 23% |
| 600 | 52% | 37% | 61% | 47% | 34% |

No bar covers anharmonicity beyond the quasi-harmonic level or the functional's error. With the force constants interpolated between the supercell's own wave vectors, S5 has imaginary modes down to 0.14i THz, which are left out of any sum that meets them. At q = (1/8, 0, 1/8) in the conventional cell's reciprocal axes, interpolation gives 0.14i THz, and a supercell that holds that wave vector gives 0.20 THz. So that mode is an artefact of the interpolation. The potential has no spins, so magnetic order, its heat capacity and its coupling to the lattice are left out. In S5 52% of the rms force at 600 K isn't harmonic, so its values at that temperature and above are rough. For O in S5 46% of the rms force isn't harmonic at 300 K, so that element's motion is rough from there. No separate long-range electric term is added to the phonons, so the splitting of longitudinal from transverse optical modes is missing at Γ and rough near it. Values above room temperature assume that the phase survives.

## Thermal conductivity of the lattice of polymorph S5

The phonons here are calculated in the learned interatomic potential that was used for the structure search.

Phonons carry heat in two ways. Each mode travels as a particle until it is scattered, which gives κ = Σ c·v·v·τ/V from its heat capacity c, group velocity v and lifetime τ. Where branches lie closer together than their widths, heat also passes between them like a wave. That second part, the coherence, comes from the terms of the Green–Kubo formula that join two different branches at one wave vector, each weighted by a Lorentzian of their difference in frequency with the sum of their widths. It is negligible in simple crystals, but its share grows with temperature, and it can dominate in large or soft cells. Both need the modes' widths, and so the cubic part of the energy.

### Polymorph S5

The structure (26 atoms in the primitive cell) is at rest in the potential, and its harmonic constants come from a supercell of 3328 atoms.

#### How anharmonic it is

Six supercells were drawn at each temperature from the harmonic phonons' own distribution of displacements, with zero-point motion and without modes under 0.3 THz. The measure is the rms of the force that the harmonic constants miss, over the rms of the whole force. The test's supercell is smaller than the phonons', and has harmonic constants of its own. Perturbation theory is taken here to be rough where that passes 0.4.

| T (K) | All atoms | N | O | Mn | Sn |
| --- | --- | --- | --- | --- | --- |
| 100 | 0.243 | 0.215 | 0.267 | 0.252 | 0.197 |
| 300 | 0.380 | 0.273 | 0.455 | 0.385 | 0.234 |
| 600 | 0.521 | 0.366 | 0.611 | 0.474 | 0.337 |

#### Third-order force constants

Each atom of the primitive cell was moved by ±0.03 Å along each axis, together with each atom within 5.03 Å of it, in a supercell of 156 atoms. That took 41,688 supercells. From the force F on a third atom, Φ = −[F(+,+) − F(+,−) − F(−,+) + F(−,−)]/(4h²), where h is the step. The constants were kept for the 25,112 ordered sets of three atoms, the first in the primitive cell, that all lie within that range of one another. They should not depend on the order of the three, and averaging over the orders changed them by 0.24%. They should also sum to zero over any one atom, since moving the whole crystal costs nothing. The cut-off breaks that rule slightly, and restoring it changed them by 0.43%.

#### Widths

A mode decays into two others, or merges with one, at a rate given by the golden rule, and its width is that rate over 2π. The sum runs over a mesh of 216 wave vectors, of which 112 are distinct, with tetrahedra for the conservation of energy. Natural isotopes add a width that doesn't depend on temperature. Widths here are full widths in THz, and a lifetime is τ = 1/(2π × width). These are the optical modes at Γ. The rule fails for a mode that is wider than its frequency, and overstates the isotopes' width in a flat branch. No separate long-range electric term is added to the phonons, so the splitting of longitudinal from transverse optical modes is missing at Γ and rough near it.

| Mode | THz | Width at 100 K | 300 K | 600 K | From isotopes | Lifetime at 300 K (ps) |
| --- | --- | --- | --- | --- | --- | --- |
| 4 | 1.62 | 0.0528 | 0.1828 | 0.3714 | 0.0000 | 0.870 |
| 5 | 1.74 | 0.0416 | 0.1514 | 0.3095 | 0.0000 | 1.05 |
| 6 | 2.10 | 0.0845 | 0.2880 | 0.5839 | 0.0000 | 0.552 |
| 7 | 2.42 | 0.0609 | 0.2150 | 0.4378 | 0.0000 | 0.740 |
| 8 | 2.65 | 0.0709 | 0.2379 | 0.4822 | 0.0001 | 0.669 |
| 9 | 2.78 | 0.0415 | 0.1419 | 0.2881 | 0.0002 | 1.12 |
| 10 | 2.95 | 0.0947 | 0.3142 | 0.6357 | 0.0001 | 0.506 |
| 11 | 3.16 | 0.0824 | 0.2717 | 0.5494 | 0.0002 | 0.585 |
| 12 | 3.41 | 0.1391 | 0.4735 | 0.9627 | 0.0001 | 0.336 |
| 13 | 3.58 | 0.0639 | 0.2090 | 0.4228 | 0.0001 | 0.761 |
| 14 | 3.68 | 0.0707 | 0.2332 | 0.4721 | 0.0000 | 0.682 |
| 15 | 3.88 | 0.0857 | 0.2818 | 0.5709 | 0.0004 | 0.564 |
| 16 | 3.96 | 0.1512 | 0.4720 | 0.9495 | 0.0001 | 0.337 |
| 17 | 4.09 | 0.1280 | 0.4031 | 0.8131 | 0.0003 | 0.395 |
| 18 | 4.23 | 0.1020 | 0.3307 | 0.6702 | 0.0002 | 0.481 |
| 19 | 4.34 | 0.0832 | 0.2634 | 0.5316 | 0.0002 | 0.604 |
| 20 | 4.40 | 0.0549 | 0.1899 | 0.3877 | 0.0010 | 0.834 |
| 21 | 4.73 | 0.1019 | 0.3321 | 0.6735 | 0.0004 | 0.479 |
| 22 | 4.92 | 0.0969 | 0.3129 | 0.6339 | 0.0005 | 0.508 |
| 23 | 4.98 | 0.0697 | 0.2308 | 0.4693 | 0.0009 | 0.687 |
| 24 | 5.15 | 0.1055 | 0.3264 | 0.6573 | 0.0002 | 0.487 |
| 25 | 5.17 | 0.1654 | 0.5037 | 1.0131 | 0.0001 | 0.316 |
| 26 | 5.31 | 0.1106 | 0.3283 | 0.6574 | 0.0004 | 0.484 |
| 27 | 5.59 | 0.1208 | 0.3670 | 0.7384 | 0.0005 | 0.433 |
| 28 | 5.89 | 0.1150 | 0.3410 | 0.6845 | 0.0009 | 0.465 |
| 29 | 6.22 | 0.0992 | 0.3143 | 0.6368 | 0.0004 | 0.506 |
| 30 | 6.27 | 0.1004 | 0.2959 | 0.5937 | 0.0003 | 0.537 |
| 31 | 6.45 | 0.1350 | 0.3807 | 0.7585 | 0.0005 | 0.418 |
| 32 | 6.59 | 0.1380 | 0.3960 | 0.7929 | 0.0006 | 0.401 |
| 33 | 6.81 | 0.1277 | 0.3685 | 0.7380 | 0.0013 | 0.430 |
| 34 | 6.89 | 0.1786 | 0.4965 | 0.9885 | 0.0009 | 0.320 |
| 35 | 7.22 | 0.1617 | 0.4653 | 0.9323 | 0.0024 | 0.340 |
| 36 | 8.00 | 0.2047 | 0.5220 | 1.0372 | 0.0007 | 0.305 |
| 37 | 9.23 | 0.1737 | 0.4302 | 0.8546 | 0.0000 | 0.370 |
| 38 | 9.55 | 0.2039 | 0.5241 | 1.0337 | 0.0000 | 0.304 |
| 39 | 10.67 | 0.1697 | 0.3810 | 0.7363 | 0.0019 | 0.416 |
| 40 | 10.71 | 0.2079 | 0.4601 | 0.8863 | 0.0193 | 0.332 |
| 41 | 11.10 | 0.1980 | 0.4606 | 0.9059 | 0.0054 | 0.342 |
| 42 | 11.49 | 0.1364 | 0.3540 | 0.7431 | 0.0285 | 0.416 |
| 43 | 21.58 | 0.0044 | 0.0183 | 0.0393 | 0.0105 | 5.53 |
| 44 | 21.59 | 0.0065 | 0.0213 | 0.0456 | 0.0808 | 1.56 |
| 45 | 21.69 | 0.0147 | 0.0370 | 0.0734 | 0.0000 | 4.30 |
| 46 | 21.78 | 0.0067 | 0.0351 | 0.0828 | 0.0219 | 2.79 |
| 47 | 21.94 | 0.0071 | 0.0243 | 0.0514 | 0.0334 | 2.76 |
| 48 | 22.09 | 0.0165 | 0.0447 | 0.0955 | 0.0441 | 1.79 |
| 49 | 22.54 | 0.2990 | 0.4846 | 0.8839 | 0.1285 | 0.260 |
| 50 | 22.59 | 0.0151 | 0.0499 | 0.1055 | 0.0001 | 3.18 |
| 51 | 22.93 | 0.0485 | 0.0785 | 0.1483 | 0.1179 | 0.810 |
| 52 | 22.99 | 0.0065 | 0.0223 | 0.0597 | 0.0270 | 3.23 |
| 53 | 23.16 | 0.2899 | 0.4102 | 0.7038 | 0.1529 | 0.283 |
| 54 | 23.25 | 0.0078 | 0.0303 | 0.0705 | 0.1055 | 1.17 |
| 55 | 23.81 | 0.0094 | 0.0308 | 0.0831 | 0.0877 | 1.34 |
| 56 | 23.88 | 0.0134 | 0.0373 | 0.0923 | 0.1250 | 0.981 |
| 57 | 23.88 | 0.0143 | 0.0406 | 0.0971 | 0.0851 | 1.27 |
| 58 | 23.95 | 0.0173 | 0.0492 | 0.1061 | 0.0216 | 2.25 |
| 59 | 23.96 | 0.0117 | 0.0348 | 0.0865 | 0.0076 | 3.75 |
| 60 | 24.09 | 0.0201 | 0.0581 | 0.1229 | 0.0199 | 2.04 |
| 61 | 30.24 | 0.0538 | 0.0949 | 0.1712 | 0.0000 | 1.68 |
| 62 | 30.57 | 0.1167 | 0.1721 | 0.2909 | 0.0342 | 0.772 |
| 63 | 30.69 | 0.0247 | 0.0527 | 0.1037 | 0.0037 | 2.82 |
| 64 | 30.76 | 0.0376 | 0.0711 | 0.1360 | 0.0187 | 1.77 |
| 65 | 31.40 | 0.0188 | 0.0329 | 0.0600 | 0.0254 | 2.73 |
| 66 | 31.73 | 0.0604 | 0.1011 | 0.1838 | 0.0587 | 0.996 |
| 67 | 38.66 | 0.0220 | 0.0621 | 0.1261 | 0.0084 | 2.26 |
| 68 | 38.75 | 0.0229 | 0.0478 | 0.0919 | 0.0223 | 2.27 |
| 69 | 38.93 | 0.0193 | 0.0424 | 0.0807 | 0.0137 | 2.84 |
| 70 | 39.26 | 0.0068 | 0.0268 | 0.0590 | 0.0234 | 3.17 |
| 71 | 39.92 | 0.0231 | 0.0543 | 0.1066 | 0.0048 | 2.69 |
| 72 | 41.25 | 0.0590 | 0.1588 | 0.3296 | 0.0014 | 0.994 |
| 73 | 46.78 | 0.0873 | 0.1556 | 0.2723 | 0.0420 | 0.806 |
| 74 | 46.89 | 0.3204 | 0.3744 | 0.5292 | 0.0458 | 0.379 |
| 75 | 47.63 | 0.0494 | 0.0707 | 0.1125 | 0.0566 | 1.25 |
| 76 | 47.84 | 0.1166 | 0.1525 | 0.2302 | 0.0293 | 0.876 |
| 77 | 48.42 | 0.0203 | 0.0381 | 0.0674 | 0.1563 | 0.819 |
| 78 | 48.48 | 0.0367 | 0.0630 | 0.1083 | 0.0357 | 1.61 |

Over the whole mesh at 300 K, with the branches numbered by frequency and the means weighted by heat capacity:

| Branch | Mean THz | Heat capacity (kJ/(m³ K)) | Mean speed (km/s) | Mean width (THz) | Particle conductivity (mW/(m K)) |
| --- | --- | --- | --- | --- | --- |
| 1 | 0.96 | 42.4 | 1.499 | 0.0827 | 105.8 |
| 2 | 1.20 | 42.4 | 1.307 | 0.0952 | 96.5 |
| 3 | 1.47 | 42.3 | 1.243 | 0.1233 | 79.5 |
| 4 | 1.72 | 42.5 | 0.746 | 0.1523 | 13.1 |
| 5 | 1.91 | 42.4 | 0.723 | 0.1698 | 10.3 |
| 6 | 2.12 | 42.3 | 0.752 | 0.1946 | 9.7 |
| 7 | 2.36 | 42.2 | 0.697 | 0.2188 | 6.4 |
| 8 | 2.55 | 42.1 | 0.755 | 0.2424 | 6.9 |
| 9 | 2.76 | 42.0 | 0.573 | 0.2771 | 3.3 |
| 10 | 2.93 | 41.9 | 0.629 | 0.3006 | 3.8 |
| 11 | 3.20 | 41.8 | 0.542 | 0.2984 | 2.7 |
| 12 | 3.38 | 41.7 | 0.515 | 0.3204 | 2.3 |
| 13 | 3.55 | 41.6 | 0.537 | 0.3232 | 2.3 |
| 14 | 3.75 | 41.5 | 0.408 | 0.3053 | 1.5 |
| 15 | 3.89 | 41.4 | 0.522 | 0.3272 | 2.3 |
| 16 | 4.07 | 41.2 | 0.432 | 0.3072 | 1.8 |
| 17 | 4.18 | 41.2 | 0.444 | 0.3084 | 1.8 |
| 18 | 4.31 | 41.1 | 0.521 | 0.3218 | 2.3 |
| 19 | 4.45 | 41.0 | 0.471 | 0.2965 | 2.1 |
| 20 | 4.58 | 40.9 | 0.458 | 0.2778 | 2.4 |
| 21 | 4.72 | 40.7 | 0.507 | 0.3083 | 2.3 |
| 22 | 4.86 | 40.6 | 0.499 | 0.3299 | 2.0 |
| 23 | 4.97 | 40.5 | 0.535 | 0.3281 | 2.4 |
| 24 | 5.11 | 40.4 | 0.532 | 0.3406 | 2.2 |
| 25 | 5.37 | 40.2 | 0.509 | 0.3520 | 2.0 |
| 26 | 5.50 | 40.1 | 0.493 | 0.3538 | 2.0 |
| 27 | 5.66 | 39.9 | 0.492 | 0.3459 | 1.9 |
| 28 | 5.86 | 39.7 | 0.560 | 0.3619 | 2.2 |
| 29 | 6.10 | 39.5 | 0.476 | 0.3441 | 2.0 |
| 30 | 6.28 | 39.3 | 0.521 | 0.3539 | 2.4 |
| 31 | 6.45 | 39.1 | 0.460 | 0.3771 | 1.6 |
| 32 | 6.61 | 39.0 | 0.416 | 0.3727 | 1.3 |
| 33 | 6.74 | 38.8 | 0.404 | 0.3640 | 1.3 |
| 34 | 6.85 | 38.7 | 0.401 | 0.4040 | 1.1 |
| 35 | 7.08 | 38.4 | 0.859 | 0.4289 | 5.0 |
| 36 | 8.04 | 37.3 | 0.443 | 0.5057 | 1.0 |
| 37 | 9.33 | 35.6 | 0.204 | 0.4075 | 0.2 |
| 38 | 9.67 | 35.1 | 0.297 | 0.5227 | 0.4 |
| 39 | 10.71 | 33.6 | 0.303 | 0.4823 | 0.5 |
| 40 | 10.85 | 33.4 | 0.533 | 0.3751 | 1.9 |
| 41 | 11.20 | 32.9 | 0.359 | 0.4548 | 0.7 |
| 42 | 11.52 | 32.4 | 0.425 | 0.4448 | 1.1 |
| 43 | 21.54 | 17.2 | 0.074 | 0.0611 | 0.1 |
| 44 | 21.60 | 17.2 | 0.061 | 0.0708 | 0.1 |
| 45 | 21.72 | 17.0 | 0.073 | 0.0643 | 0.1 |
| 46 | 21.79 | 16.9 | 0.095 | 0.0540 | 0.2 |
| 47 | 21.96 | 16.7 | 0.064 | 0.0732 | 0.1 |
| 48 | 22.09 | 16.5 | 0.073 | 0.0827 | 0.1 |
| 49 | 22.55 | 15.9 | 0.054 | 0.3543 | 0.0 |
| 50 | 22.62 | 15.8 | 0.086 | 0.1132 | 0.1 |
| 51 | 22.94 | 15.4 | 0.043 | 0.1619 | 0.0 |
| 52 | 23.02 | 15.3 | 0.064 | 0.1159 | 0.0 |
| 53 | 23.16 | 15.2 | 0.052 | 0.6283 | 0.0 |
| 54 | 23.26 | 15.0 | 0.056 | 0.1395 | 0.0 |
| 55 | 23.80 | 14.4 | 0.061 | 0.1034 | 0.0 |
| 56 | 23.88 | 14.3 | 0.056 | 0.1423 | 0.0 |
| 57 | 23.91 | 14.3 | 0.069 | 0.1220 | 0.0 |
| 58 | 23.94 | 14.2 | 0.036 | 0.1396 | 0.0 |
| 59 | 23.97 | 14.2 | 0.060 | 0.1003 | 0.0 |
| 60 | 24.11 | 14.0 | 0.035 | 0.1931 | 0.0 |
| 61 | 30.40 | 7.9 | 0.315 | 0.0999 | 0.5 |
| 62 | 30.58 | 7.8 | 0.302 | 0.1722 | 0.3 |
| 63 | 30.79 | 7.6 | 0.392 | 0.0792 | 1.1 |
| 64 | 31.02 | 7.5 | 0.634 | 0.0878 | 3.0 |
| 65 | 31.41 | 7.2 | 0.332 | 0.0876 | 0.7 |
| 66 | 31.75 | 6.9 | 0.119 | 0.1340 | 0.0 |
| 67 | 38.74 | 3.4 | 0.400 | 0.0740 | 0.5 |
| 68 | 38.94 | 3.3 | 0.666 | 0.0633 | 1.6 |
| 69 | 39.20 | 3.2 | 0.597 | 0.0543 | 1.5 |
| 70 | 39.55 | 3.1 | 1.027 | 0.0519 | 4.3 |
| 71 | 40.18 | 2.9 | 1.400 | 0.0960 | 4.8 |
| 72 | 41.45 | 2.5 | 0.465 | 0.2196 | 0.2 |
| 73 | 46.82 | 1.3 | 0.532 | 0.3294 | 0.1 |
| 74 | 47.31 | 1.3 | 0.923 | 0.1734 | 0.7 |
| 75 | 47.62 | 1.2 | 0.535 | 0.1926 | 0.2 |
| 76 | 47.88 | 1.2 | 0.761 | 0.3183 | 0.4 |
| 77 | 48.41 | 1.1 | 0.419 | 0.1437 | 0.1 |
| 78 | 48.88 | 1.1 | 0.971 | 0.0666 | 1.1 |

The heat capacity comes to 2.02 MJ/(m³ K), and the last column to 0.416 W/(m K). The mean mode moves at 0.51 km/s and has a width of 0.29 THz, against a mean spacing between branches of 49.28/78 = 0.63 THz. Weighted by the particle conductivity, the median speed is 1.84 km/s, the median lifetime 2.2 ps and the median mean free path 4.6 nm.

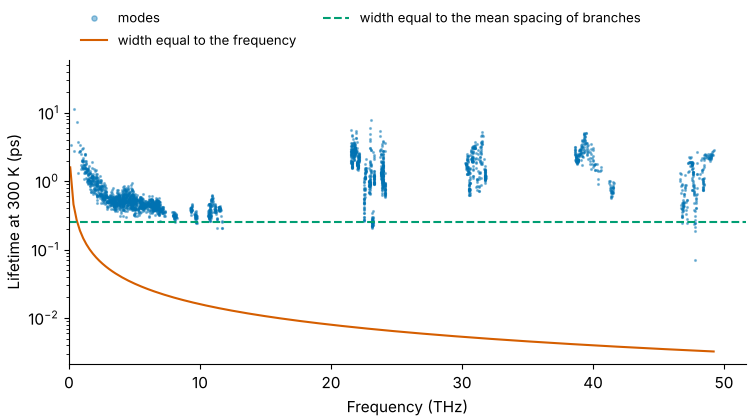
The lifetimes at 300 K of 2,500 modes of S5, picked at random from the mesh's distinct wave vectors. Modes below the dashed line overlap their neighbours, as do some above it where branches crowd. Below the solid line a mode would hardly oscillate, and none of those drawn lies there.

#### The conductivity

Conductivities are in W/(m K). x, y and z are the Cartesian axes in which the conventional cell's unit vectors are a = (1.000, 0.000, 0.000), b = (0.318, 0.948, 0.000), c = (0.308, 0.376, 0.874).

| T (K) | xx | yy | zz | yz | xz | xy | Mean as particles | Mean between branches | Mean in total | Width ÷ frequency, capped at 100%, mean by heat capacity |
| --- | --- | --- | --- | --- | --- | --- | --- | --- | --- | --- |
| 50 | 2.546 | 3.310 | 3.447 | 0.803 | −0.445 | −0.048 | 3.046 | 0.055 | 3.101 | 1.1% |
| 100 | 1.170 | 1.518 | 1.534 | 0.386 | −0.234 | −0.062 | 1.250 | 0.157 | 1.407 | 2.4% |
| 150 | 0.859 | 1.120 | 1.104 | 0.290 | −0.182 | −0.062 | 0.804 | 0.223 | 1.027 | 3.5% |
| 200 | 0.729 | 0.950 | 0.923 | 0.245 | −0.157 | −0.060 | 0.600 | 0.268 | 0.867 | 4.5% |
| 300 | 0.633 | 0.816 | 0.788 | 0.203 | −0.135 | −0.056 | 0.416 | 0.329 | 0.746 | 5.9% |
| 400 | 0.611 | 0.781 | 0.758 | 0.183 | −0.124 | −0.052 | 0.342 | 0.374 | 0.717 | 7.1% |
| 500 | 0.612 | 0.776 | 0.757 | 0.168 | −0.117 | −0.046 | 0.303 | 0.412 | 0.715 | 8.3% |
| 600 | 0.618 | 0.778 | 0.762 | 0.154 | −0.111 | −0.038 | 0.276 | 0.443 | 0.719 | 9.4% |
| 750 | 0.632 | 0.783 | 0.769 | 0.134 | −0.101 | −0.026 | 0.244 | 0.484 | 0.728 | 11.2% |
| 900 | 0.645 | 0.788 | 0.775 | 0.118 | −0.093 | −0.013 | 0.218 | 0.518 | 0.736 | 13.0% |

At 300 K the principal values are 0.537, 0.652 and 1.05, and the terms between branches give 44% of the mean. From 300 to 600 K the mean goes as T to the power −0.05, where particles with a classical heat capacity would give −1. The value at 50 K hangs on few modes, and is the least sure.

With the heat capacity C, the mean conductivity gives the diffusivity κ/C, which sets how fast a change of temperature spreads, and the effusivity √(κC), which sets how much heat a surface takes up.

| T (K) | κ (W/(m K)) | C (MJ/(m³ K)) | Diffusivity (mm²/s) | Effusivity (W √s/(m² K)) |
| --- | --- | --- | --- | --- |
| 100 | 1.41 | 1.12 | 1.26 | 1250 |
| 300 | 0.746 | 2.02 | 0.369 | 1230 |
| 600 | 0.719 | 2.71 | 0.266 | 1400 |

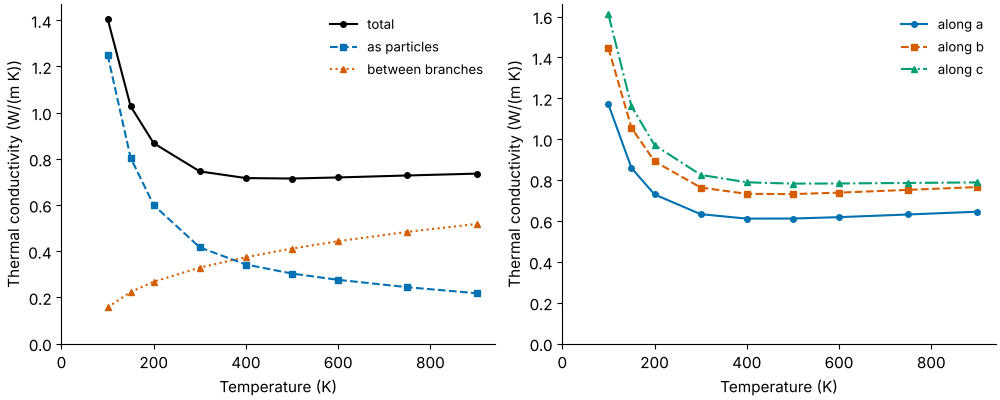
The lattice's thermal conductivity of S5, from the first run (on a mesh, with Lorentzian lines), as the mean over directions with its two parts (left), and in total along the conventional cell's axes (right).

#### Which phonons carry it

| Frequency (THz) | Particle conductivity at 300 K (mW/(m K)) |
| --- | --- |
| 0.00 to 2.46 | 322.6 |
| 2.46 to 4.93 | 39.1 |
| 4.93 to 7.39 | 27.1 |
| 7.39 to 9.85 | 1.6 |
| 9.85 to 12.32 | 4.2 |
| 12.32 to 14.78 | 0.0 |
| 14.78 to 17.24 | 0.0 |
| 17.24 to 19.71 | 0.0 |
| 19.71 to 22.17 | 0.5 |
| 22.17 to 24.63 | 0.3 |
| 24.63 to 27.09 | 0.0 |
| 27.09 to 29.56 | 0.0 |
| 29.56 to 32.02 | 5.7 |
| 32.02 to 34.48 | 0.0 |
| 34.48 to 36.95 | 0.0 |
| 36.95 to 39.41 | 4.3 |
| 39.41 to 41.87 | 8.5 |
| 41.87 to 44.34 | 0.0 |
| 44.34 to 46.80 | 0.1 |
| 46.80 to 49.26 | 2.5 |

| Mean free path up to (nm) | Share of the particle conductivity |
| --- | --- |
| 0.12 | 0.5% |
| 0.24 | 3.4% |
| 0.48 | 13.1% |
| 0.96 | 22.0% |
| 1.9 | 32.2% |
| 3.9 | 46.7% |
| 7.7 | 64.5% |
| 15 | 77.3% |

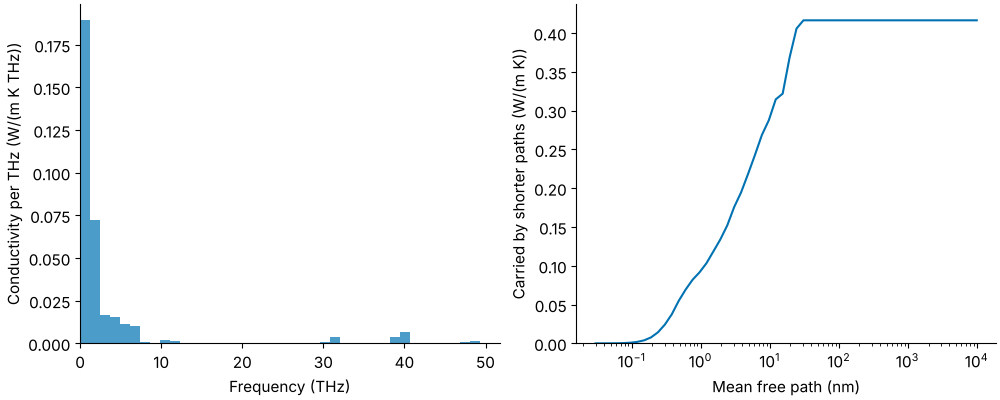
Which phonons of S5 carry the particle part of the conductivity at 300 K, by frequency (left) and accumulated over mean free path (right). Half of it comes from under 1.1 THz, and half from paths shorter than 4.6 nm.

Walls a distance L apart add a rate of about v/L to each mode. This is the mean conductivity with them, taking the terms between branches as unchanged, beside that of an isotopically pure crystal.

| T (K) | Large crystal | L = 10 nm | L = 30 nm | L = 100 nm | L = 1,000 nm | No isotopes |
| --- | --- | --- | --- | --- | --- | --- |
| 100 | 1.41 | 0.672 | 0.919 | 1.16 | 1.37 | 1.41 |
| 300 | 0.746 | 0.607 | 0.674 | 0.718 | 0.742 | 0.752 |
| 600 | 0.719 | 0.662 | 0.694 | 0.711 | 0.719 | 0.732 |

#### Convergence

At 300 K, as means over directions in W/(m K):

| Run | Wave vectors | Range of the constants (Å) | As particles | Between branches | Total |
| --- | --- | --- | --- | --- | --- |
| Main | 216 | 5.03 | 0.416 | 0.329 | 0.746 |
| Coarser mesh | 80 | 5.03 | 0.379 | 0.320 | 0.699 |
| Coarser mesh and shorter range | 80 | 4.12 | 0.389 | 0.323 | 0.712 |

The runs' differences give an error bar on the mean at 300 K. Where the finer mesh gives more, what a mesh misses is taken to go as its spacing.

| Source | Arithmetic | Change (W/(m K)) |
| --- | --- | --- |
| Mesh, carried on to an endless one | (0.746 − 0.699)/(∛(216/80) − 1) | 0.120 |
| Range of the constants | 0.712 − 0.699 | 0.013 |

The root of the sum of their squares is 0.121 W/(m K).

A finite mesh misses the longest sound waves, and relaxation times treat collisions that keep the crystal momentum as if they resisted the flow. Both tend to make the value too low, and leaving out four-phonon scattering and defects makes it too high.

### The polymorph's values

At 300 K the mean is 0.75 ± 0.12 W/(m K). That bar is the mean's alone, and covers the mesh and the range of the third-order constants, but those constants weren't tested against DFT for S5. It doesn't cover the harmonic supercell's size, four-phonon scattering, the shift of frequencies with temperature or defects, which may matter more.

At 300 K S5 conducts 0.633, 0.764 and 0.825 W/(m K) along its conventional axes a, b and c. Half of its particle part comes from mean free paths under 4.6 nm, and grains of 30 nm would bring the mean down to 0.674 W/(m K).

With the force constants interpolated between the supercell's own wave vectors, S5 has imaginary modes down to 0.14i THz, which are left out of any sum that meets them. At q = (1/8, 0, 1/8) in the conventional cell's reciprocal axes, interpolation gives 0.14i THz, and a supercell that holds that wave vector gives 0.20 THz. So that mode is an artefact of the interpolation. The potential has no spins, so magnetic order, its heat capacity and its coupling to the lattice are left out. In S5 52% of the rms force at 600 K isn't harmonic, so its values at that temperature and above are rough. For O in S5 46% of the rms force isn't harmonic at 300 K, so that element's motion is rough from there. No separate long-range electric term is added to the phonons, so the splitting of longitudinal from transverse optical modes is missing at Γ and rough near it. The values are for a perfect crystal, and assume that the phase survives at each temperature.

The terms between branches here have Lorentzian lines, which overstate the pairs of modes that lie far apart in frequency. A rough test took the modes as damped oscillators instead, with 16 wave vectors, a small supercell and the widths found before. At 300 K it lowers the mean conductivity of S5 by 7%, or 12% in the worst direction. So the values with Lorentzians are probably too high by about that much, which their bars don't cover.

Further known sources of error: the Lorentzian lines, which overstate the terms between branches.

## Inelastic neutron scattering of polymorph S5

The phonons here are calculated in the learned interatomic potential that was used for the structure search.

A neutron that creates a phonon loses that phonon's energy, so the scattering at each momentum transfer Q maps the spectrum. For one mode of angular frequency ω and eigenvector e, the strength is |Σ b·exp(−Q·U·Q/2)·(Q·e)/√m|²·(n + 1)·ħ/(2ω). Σ runs over the primitive cell's N atoms, b is the natural element's coherent scattering length in pymatgen's table, U the atom's mean square displacement, m its mass and n the mode's occupation. The dynamical matrix is taken at Q with the atoms' positions in its phases, so e already holds the phase factor through which the atoms interfere. S(Q, E) is the sum of the strengths in an energy bin, averaged over the directions of Q, and divided by N and by the bin's width. Modes under 0.1 THz are left out.

### Polymorph S5

The phonons are the learned potential's, from a supercell of 3328 atoms. In each of 40 shells of Q, 0.25 1/Å thick, 100 vectors were drawn at random. The table gives S(Q, E) in thousandths of fm² per meV and atom, averaged over ranges of Q in 1/Å. Empty rows are skipped. Below the optical modes the scattering comes from few of the vectors, and is the least sure. Warming fills the low modes, but its thermal factor also weakens every one-phonon line, so the warm spectrum can lie under the cold one at high energies.

| Energy (meV) | 20 K, Q 0 to 2 | 20 K, Q 2 to 4 | 20 K, Q 4 to 6 | 20 K, Q 6 to 8 | 20 K, Q 8 to 10 | 300 K, Q 2 to 10 |
| --- | --- | --- | --- | --- | --- | --- |
| 0.0 to 2.6 | 5.0 | 16.1 | 83.7 | 84.1 | 151.7 | 332.6 |
| 2.6 to 5.2 | 12.8 | 65.0 | 169.0 | 352.6 | 400.3 | 616.3 |
| 5.2 to 7.8 | 17.2 | 82.1 | 226.5 | 428.4 | 505.6 | 511.3 |
| 7.8 to 10.3 | 13.8 | 68.0 | 171.6 | 303.0 | 388.4 | 286.3 |
| 10.3 to 12.9 | 10.2 | 51.2 | 133.7 | 228.1 | 279.4 | 171.4 |
| 12.9 to 15.5 | 8.7 | 44.5 | 118.7 | 224.1 | 259.2 | 133.0 |
| 15.5 to 18.1 | 11.3 | 55.5 | 130.8 | 252.4 | 301.5 | 137.3 |
| 18.1 to 20.7 | 11.4 | 51.0 | 127.5 | 234.0 | 294.5 | 126.7 |
| 20.7 to 23.3 | 6.5 | 31.2 | 85.2 | 154.3 | 199.2 | 77.0 |
| 23.3 to 25.8 | 5.3 | 23.3 | 60.7 | 115.3 | 146.1 | 52.1 |
| 25.8 to 28.4 | 9.0 | 32.7 | 81.5 | 153.6 | 191.8 | 67.7 |
| 28.4 to 31.0 | 1.8 | 7.4 | 20.3 | 35.0 | 48.1 | 16.1 |
| 31.0 to 33.6 | 0.6 | 2.8 | 9.0 | 20.4 | 20.3 | 7.6 |
| 33.6 to 36.2 | 0.2 | 0.8 | 2.7 | 4.2 | 3.7 | 1.8 |
| 36.2 to 38.8 | 0.5 | 4.4 | 12.8 | 25.1 | 28.0 | 9.9 |
| 38.8 to 41.4 | 0.9 | 5.9 | 15.1 | 28.4 | 36.5 | 11.5 |
| 41.4 to 43.9 | 0.0 | 0.0 | 0.1 | 0.4 | 0.5 | 0.1 |
| 43.9 to 46.5 | 2.3 | 9.6 | 31.1 | 60.3 | 75.0 | 22.9 |
| 46.5 to 49.1 | 0.9 | 3.6 | 11.5 | 21.7 | 26.5 | 8.2 |
| 87.9 to 90.5 | 1.0 | 5.4 | 27.6 | 43.1 | 52.5 | 13.4 |
| 90.5 to 93.1 | 0.7 | 2.5 | 13.8 | 21.3 | 27.4 | 6.8 |
| 93.1 to 95.6 | 1.1 | 6.3 | 30.3 | 45.5 | 61.6 | 15.3 |
| 95.6 to 98.2 | 0.6 | 3.0 | 14.0 | 22.2 | 27.3 | 6.6 |
| 98.2 to 100.8 | 1.6 | 24.7 | 76.4 | 120.6 | 180.0 | 42.4 |
| 124.1 to 126.7 | 0.8 | 3.8 | 9.9 | 19.2 | 24.4 | 6.1 |
| 126.7 to 129.2 | 0.8 | 4.4 | 10.7 | 21.6 | 25.6 | 6.8 |
| 129.2 to 131.8 | 0.9 | 3.4 | 9.1 | 16.4 | 22.2 | 5.4 |
| 157.7 to 160.3 | 0.3 | 2.4 | 3.6 | 7.6 | 13.2 | 3.0 |
| 160.3 to 162.9 | 0.8 | 8.7 | 15.4 | 27.7 | 48.0 | 11.1 |
| 162.9 to 165.4 | 0.3 | 3.7 | 6.5 | 11.4 | 20.1 | 4.7 |
| 165.4 to 168.0 | 0.2 | 2.7 | 4.7 | 7.6 | 13.6 | 3.2 |
| 168.0 to 170.6 | 0.0 | 0.3 | 0.4 | 0.9 | 1.3 | 0.3 |
| 170.6 to 173.2 | 0.3 | 3.4 | 5.9 | 10.8 | 15.9 | 4.2 |
| 191.3 to 193.9 | 0.2 | 2.6 | 4.3 | 7.2 | 12.7 | 3.0 |
| 193.9 to 196.5 | 0.3 | 3.9 | 5.9 | 10.7 | 20.7 | 4.5 |
| 196.5 to 199.0 | 0.5 | 6.2 | 11.6 | 17.2 | 36.4 | 7.7 |
| 199.0 to 201.6 | 0.3 | 4.7 | 6.9 | 11.9 | 25.7 | 5.5 |
| 201.6 to 204.2 | 0.2 | 2.4 | 3.9 | 6.2 | 13.5 | 2.9 |

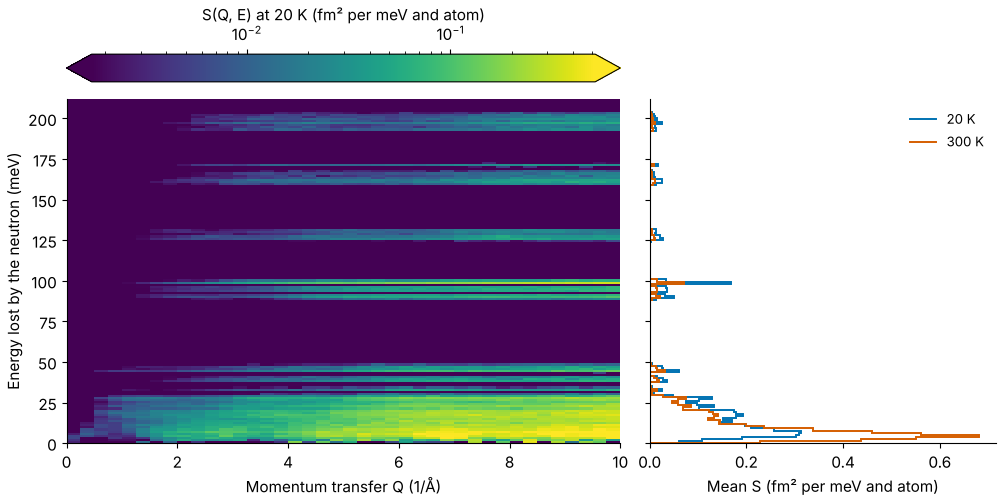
The coherent one-phonon scattering by a powder of S5 at 20 K (left, on a logarithmic scale), and its mean over Q from 2 to 10 1/Å at two temperatures (right). The speckle comes from sampling 100 vectors in each shell of Q.

These are the peaks of the mean spectrum at 20 K. A peak is a bin, 1.29 meV wide, that stands over three combined standard errors above the dip between it and any higher one. The search starts after the first bin that lies wholly above 0.1 THz, and at most the ten highest are listed.

| Energy (meV) | THz | S (fm² per meV and atom) | Standard error of S over ten batches of directions |
| --- | --- | --- | --- |
| 7.1 | 1.72 | 0.3134 | ±0.0086 |
| 13.6 | 3.28 | 0.1709 | ±0.0024 |
| 17.4 | 4.22 | 0.1925 | ±0.0035 |
| 22.6 | 5.47 | 0.1330 | ±0.0031 |
| 27.8 | 6.72 | 0.1283 | ±0.0011 |
| 38.1 | 9.22 | 0.0351 | ±0.0009 |
| 44.6 | 10.78 | 0.0596 | ±0.0013 |
| 89.8 | 21.72 | 0.0508 | ±0.0010 |
| 93.7 | 22.66 | 0.0359 | ±0.0004 |
| 98.9 | 23.91 | 0.1679 | ±0.0019 |

### Limits

As a test, six supercells were drawn from the harmonic phonons' own distribution of displacements, with zero-point motion. This is the rms force that the harmonic constants miss in them, as a share of the whole, at the first of 100, 300 and 600 K where it passes 40%. The test's supercell is smaller than the phonons', and has harmonic constants of its own. A large share need not shift an element's mean frequency much.

| T (K) | All atoms of S5 | N | O | Mn | Sn |
| --- | --- | --- | --- | --- | --- |
| 300 | 38% | 27% | 46% | 38% | 23% |
| 600 | 52% | 37% | 61% | 47% | 34% |

The bars cover the sampling alone. Incoherent scattering, absorption, scattering by several phonons and the modes' widths are left out, as is which Q and E an instrument can reach. With the force constants interpolated between the supercell's own wave vectors, S5 has imaginary modes down to 0.14i THz, which are left out of any sum that meets them. At q = (1/8, 0, 1/8) in the conventional cell's reciprocal axes, interpolation gives 0.14i THz, and a supercell that holds that wave vector gives 0.20 THz. So that mode is an artefact of the interpolation. In S5 52% of the rms force at 600 K isn't harmonic, so its values at that temperature and above are rough. For O in S5 46% of the rms force isn't harmonic at 300 K, so that element's motion is rough from there. No separate long-range electric term is added to the phonons, so the splitting of longitudinal from transverse optical modes is missing at Γ and rough near it. The potential has no spins, and magnetic scattering is left out.

## Powder patterns and thermal motion of polymorph S5

DFT here is VASP in r²SCAN+rVV10.

The phonons here are calculated in the learned interatomic potential that was used for the structure search.

A powder pattern is how a laboratory would recognise the phase. The lines' places follow from the cell by Bragg's law, λ = 2d sin θ, and their strengths from the structure factor F = Σ f·exp(−2π² g·U·g)·exp(2πi g·r), summed over the atoms. Here g is the reciprocal vector of length 1/d, r an atom's place, U its tensor of mean square displacements, and f its scattering strength. For X-rays f starts at the atomic number and falls with sin θ/λ, and for neutrons it's a fixed length, which doesn't grow with the atomic number. Both come from standard tables for neutral, natural atoms. The wavelength is set to λ = 1.5406 Å (copper Kα₁) throughout.

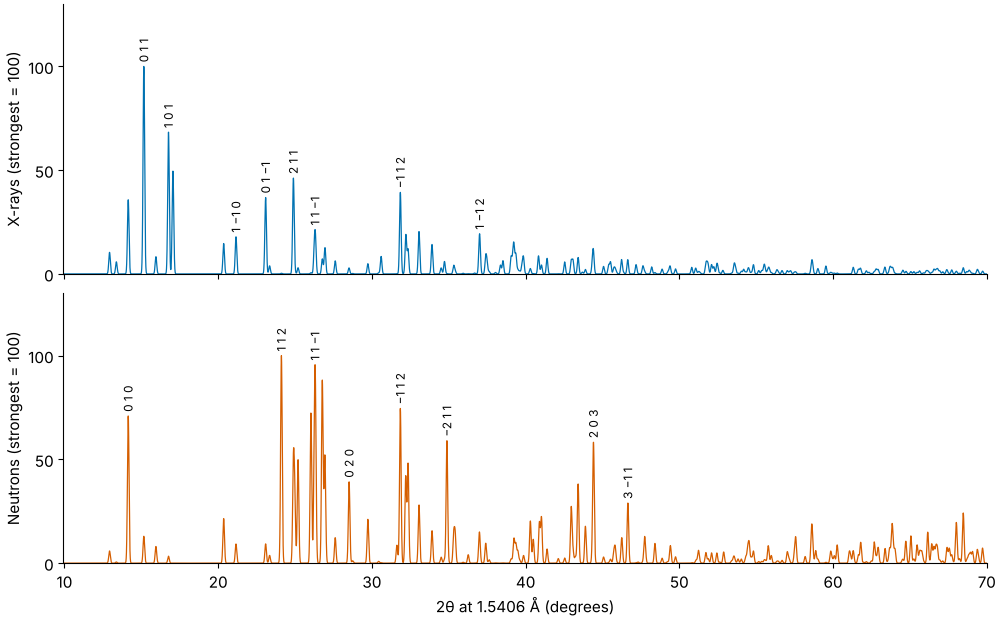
The calculated powder pattern of S5, for X-rays (top) and neutrons (bottom). Lines are given a full width of 0.12°, and some strong peaks are labelled, in the conventional cell of S5, by the reflection that adds the most at their top.

### Polymorph S5

DFT's static cell, in P-1, has a = 7.130, b = 7.171 and c = 7.571 Å, with α = 63.2°, β = 72.3° and γ = 71.4°. The thermal strain comes from the learned potential's phonons in twelve strained cells. To first order it is the elastic compliance times Σ E·γ/V, where E is a mode's energy with its zero-point part, γ its Grüneisen tensor and V the volume. At 300 K that gives 3.04%, 0.11% and −0.18% along a, b and c. The cell then has a = 7.347, b = 7.179 and c = 7.558 Å, with α = 63.1°, β = 72.3° and γ = 71.5°, which is 2.9% larger in volume. The fractional coordinates are left as DFT's.

#### Thermal motion

An atom of mass m has U = Σ E·e·e*/(m·ω²), averaged over the mesh's wave vectors and summed over the branches, where E is a mode's energy with its zero-point part and e the atom's part of its eigenvector. These come from the learned potential's harmonic phonons, on a mesh of 8×8×8. A finite mesh misses a little of the longest waves' motion. At 300 K the distinct sites have the following, in Å², with B = 8π²U for the mean.

| Element and Wyckoff letter | x | y | z | Least U | Middle | Greatest | Mean U | B |
| --- | --- | --- | --- | --- | --- | --- | --- | --- |
| N i | 0.7364 | 0.7913 | 0.2023 | 0.0114 | 0.0212 | 0.0291 | 0.0206 | 1.62 |
| N i | 0.8337 | 0.2372 | 0.4285 | 0.0155 | 0.0185 | 0.0237 | 0.0192 | 1.52 |
| N i | 0.6726 | 0.5526 | 0.8031 | 0.0165 | 0.0176 | 0.0219 | 0.0186 | 1.47 |
| O i | 0.5861 | 0.6598 | 0.6567 | 0.0170 | 0.0253 | 0.0389 | 0.0271 | 2.14 |
| O i | 0.6808 | 0.3649 | 0.9013 | 0.0171 | 0.0251 | 0.0506 | 0.0309 | 2.44 |
| O i | 0.6162 | 0.6842 | 0.2458 | 0.0204 | 0.0212 | 0.0666 | 0.0361 | 2.85 |
| O i | 0.0918 | 0.6641 | 0.5269 | 0.0177 | 0.0263 | 0.0526 | 0.0322 | 2.54 |
| O i | 0.2536 | 0.9093 | 0.4477 | 0.0152 | 0.0262 | 0.0338 | 0.0251 | 1.98 |
| O i | 0.2947 | 0.0520 | 0.7546 | 0.0111 | 0.0214 | 0.0726 | 0.0350 | 2.77 |
| O i | 0.0810 | 0.2513 | 0.9000 | 0.0116 | 0.0206 | 0.0425 | 0.0249 | 1.97 |
| O i | 0.1579 | 0.7215 | 0.7614 | 0.0135 | 0.0173 | 0.0327 | 0.0212 | 1.67 |
| O i | 0.2426 | 0.3388 | 0.1518 | 0.0178 | 0.0204 | 0.0306 | 0.0230 | 1.81 |
| Mn f | 0.5000 | 0.0000 | 0.5000 | 0.0132 | 0.0182 | 0.0266 | 0.0193 | 1.53 |
| Sn c | 0.0000 | 0.5000 | 0.0000 | 0.0104 | 0.0130 | 0.0191 | 0.0142 | 1.12 |

| T (K) | Mean U of N | Mean U of O | Mean U of Mn | Mean U of Sn |
| --- | --- | --- | --- | --- |
| 0 | 0.0035 | 0.0054 | 0.0028 | 0.0015 |
| 100 | 0.0076 | 0.0110 | 0.0070 | 0.0050 |
| 200 | 0.0134 | 0.0195 | 0.0131 | 0.0095 |
| 300 | 0.0195 | 0.0284 | 0.0193 | 0.0142 |
| 400 | 0.0256 | 0.0374 | 0.0256 | 0.0188 |
| 600 | 0.0379 | 0.0556 | 0.0383 | 0.0282 |
| 900 | 0.0565 | 0.0831 | 0.0573 | 0.0422 |

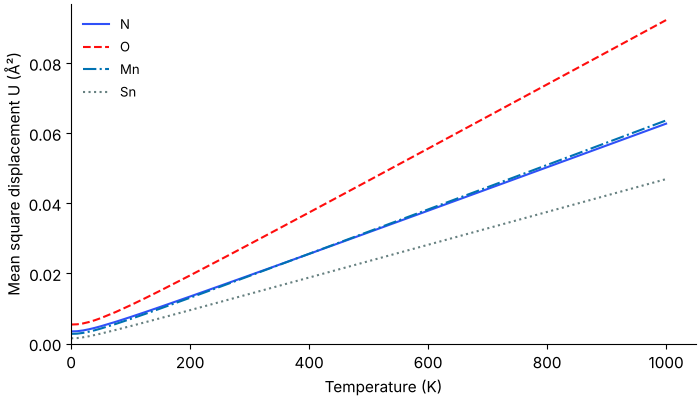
The harmonic mean square displacement along one direction in S5, averaged over directions and over each element's atoms. What remains at 0 K is zero-point motion.

#### The strongest X-ray line, worked through

For 0 1 1, d = 5.8385 Å, so 2θ = 15.16° and sin θ/λ = 0.0856 per Å. Each element's sum is over its atoms in the calculated cell of 26, and holds their phases and thermal factors.

| Element | f (electrons) | Sum, real part | Imaginary part |
| --- | --- | --- | --- |
| N | 6.38 | −0.231 | 0.000 |
| O | 7.43 | −1.806 | 0.000 |
| Mn | 23.14 | −0.992 | 0.000 |
| Sn | 47.19 | −0.994 | 0.000 |

Adding f times each sum gives |F| = 84.8 electrons. The line's strength is |F|² times the number of equivalent reflections, 2, times the Lorentz and polarisation factor (1 + cos²2θ)/(sin²θ·cos θ) = 111.9. Neutrons have the same form without the factor 1 + cos²2θ.

#### Lines

From 2θ = 3.1° to 70°, 222 distinct reflections reach 1% of the strongest for X-rays or for neutrons. These are the 150 strongest. Reflections that overlap are listed apart.

| h k l | d (Å) | 2θ (°) | Equivalents | X-ray F (electrons) | X-ray strength (strongest = 100) | Neutron F (fm) | Neutron strength (strongest = 100) |
| --- | --- | --- | --- | --- | --- | --- | --- |
| 1 0 0 | 6.8404 | 12.93 | 2 | 23.2 | 10.4 | 8.7 | 5.9 |
| 0 0 1 | 6.6149 | 13.37 | 2 | 18.0 | 5.8 | 2.8 | 0.6 |
| 0 1 0 | 6.2553 | 14.15 | 2 | 47.2 | 35.7 | 33.1 | 70.9 |
| 0 1 1 | 5.8385 | 15.16 | 2 | 84.8 | 100.0 | 15.1 | 12.9 |
| 1 1 1 | 5.5525 | 15.95 | 2 | 25.7 | 8.3 | 12.5 | 8.0 |
| 1 0 1 | 5.2834 | 16.77 | 2 | 77.6 | 68.3 | 8.5 | 3.3 |
| 1 1 0 | 5.1947 | 17.06 | 2 | 67.3 | 49.5 | 0.7 | 0.0 |
| 1 0 −1 | 4.3591 | 20.36 | 2 | 43.9 | 14.7 | 26.0 | 21.5 |
| 1 −1 0 | 4.1959 | 21.16 | 2 | 50.5 | 17.9 | 17.7 | 9.2 |
| 0 1 −1 | 3.8495 | 23.09 | 2 | 79.3 | 36.8 | 19.3 | 9.3 |
| −1 1 1 | 3.8075 | 23.34 | 2 | 26.1 | 3.9 | 12.4 | 3.7 |
| 1 1 2 | 3.6880 | 24.11 | 2 | 7.8 | 0.3 | 66.1 | 100.0 |
| 2 1 1 | 3.5742 | 24.89 | 2 | 95.9 | 45.9 | 46.4 | 46.4 |
| 0 1 2 | 3.5619 | 24.98 | 2 | 14.7 | 1.1 | 37.7 | 30.3 |
| 1 2 1 | 3.5320 | 25.19 | 2 | 24.8 | 3.0 | 48.7 | 49.8 |
| 2 0 0 | 3.4202 | 26.03 | 2 | 11.7 | 0.6 | 60.5 | 72.3 |
| 0 2 1 | 3.3916 | 26.25 | 2 | 50.0 | 11.2 | 50.8 | 50.2 |
| 1 1 −1 | 3.3828 | 26.32 | 2 | 59.2 | 15.6 | 59.9 | 69.3 |
| 1 −1 1 | 3.3273 | 26.77 | 2 | 41.0 | 7.2 | 68.5 | 87.9 |
| 2 1 0 | 3.3095 | 26.92 | 2 | 4.4 | 0.1 | 27.9 | 14.4 |
| 0 0 2 | 3.3075 | 26.94 | 2 | 36.1 | 5.5 | 29.5 | 16.1 |
| 2 0 1 | 3.3052 | 26.95 | 2 | 41.5 | 7.3 | 35.6 | 23.4 |
| 1 0 2 | 3.2278 | 27.61 | 2 | 39.6 | 6.3 | 26.4 | 12.3 |
| 0 2 0 | 3.1276 | 28.52 | 2 | 16.4 | 1.0 | 48.1 | 38.4 |
| 2 1 2 | 3.0020 | 29.74 | 2 | 38.0 | 4.9 | 37.1 | 21.1 |
| 0 2 2 | 2.9193 | 30.60 | 2 | 51.1 | 8.4 | 3.8 | 0.2 |
| 2 0 −1 | 2.8268 | 31.63 | 2 | 5.3 | 0.1 | 25.2 | 8.6 |
| −1 1 2 | 2.8076 | 31.85 | 2 | 115.2 | 39.3 | 74.4 | 74.5 |
| 1 0 −2 | 2.7779 | 32.20 | 2 | 54.9 | 8.7 | 54.8 | 39.6 |
| 2 2 2 | 2.7762 | 32.22 | 2 | 60.2 | 10.5 | 12.4 | 2.0 |
| 2 −1 0 | 2.7652 | 32.35 | 2 | 63.9 | 11.7 | 60.4 | 47.7 |
| −1 2 1 | 2.7072 | 33.06 | 2 | 86.5 | 20.4 | 47.2 | 28.0 |
| 2 0 2 | 2.6417 | 33.91 | 2 | 73.9 | 14.1 | 25.5 | 7.8 |
| 1 −2 0 | 2.6413 | 33.91 | 2 | 5.7 | 0.1 | 25.5 | 7.8 |
| 2 2 0 | 2.5973 | 34.50 | 2 | 34.2 | 2.9 | 15.8 | 2.9 |
| 2 1 −1 | 2.5817 | 34.72 | 2 | 49.6 | 6.0 | 12.0 | 1.7 |
| −2 1 1 | 2.5703 | 34.88 | 2 | 7.5 | 0.1 | 72.0 | 59.0 |
| 0 1 −2 | 2.5390 | 35.32 | 2 | 40.8 | 3.9 | 34.8 | 13.4 |
| 2 −1 1 | 2.5326 | 35.42 | 2 | 24.2 | 1.4 | 34.7 | 13.4 |
| 0 2 −1 | 2.4752 | 36.26 | 2 | 6.7 | 0.1 | 19.6 | 4.1 |
| 1 −1 2 | 2.4285 | 36.99 | 2 | 71.7 | 11.0 | 34.6 | 12.3 |
| 1 2 3 | 2.4261 | 37.02 | 2 | 67.4 | 9.7 | 18.4 | 3.4 |
| 1 2 −1 | 2.4024 | 37.40 | 2 | 62.1 | 8.0 | 30.9 | 9.6 |
| 0 1 3 | 2.3972 | 37.49 | 2 | 50.2 | 5.2 | 4.0 | 0.2 |
| 1 3 2 | 2.3444 | 38.36 | 2 | 46.5 | 4.3 | 0.6 | 0.0 |
| 1 1 −2 | 2.3349 | 38.53 | 2 | 57.2 | 6.4 | 3.2 | 0.1 |
| 3 1 0 | 2.3045 | 39.05 | 2 | 65.3 | 8.1 | 14.3 | 1.9 |
| 2 1 3 | 2.2981 | 39.17 | 2 | 58.9 | 6.5 | 2.1 | 0.0 |
| 3 0 1 | 2.2942 | 39.24 | 2 | 79.8 | 11.9 | 35.4 | 11.5 |
| 3 1 2 | 2.2872 | 39.36 | 2 | 70.7 | 9.3 | 31.5 | 9.1 |
| 3 0 0 | 2.2801 | 39.49 | 2 | 32.5 | 1.9 | 25.1 | 5.7 |
| 3 2 1 | 2.2654 | 39.76 | 2 | 43.9 | 3.5 | 0.5 | 0.0 |
| 0 3 1 | 2.2608 | 39.84 | 2 | 52.5 | 5.0 | 10.9 | 1.1 |
| 1 −2 1 | 2.2591 | 39.87 | 2 | 43.8 | 3.5 | 17.6 | 2.8 |
| 3 2 2 | 2.2357 | 40.31 | 2 | 36.3 | 2.3 | 47.4 | 19.7 |
| 1 0 3 | 2.2258 | 40.50 | 2 | 9.8 | 0.2 | 36.4 | 11.5 |
| 2 3 1 | 2.2081 | 40.83 | 2 | 70.3 | 8.5 | 6.3 | 0.3 |
| 0 0 3 | 2.2050 | 40.89 | 2 | 16.7 | 0.5 | 47.4 | 19.2 |
| 0 3 2 | 2.1981 | 41.03 | 2 | 50.4 | 4.3 | 50.8 | 21.8 |
| 2 0 −2 | 2.1796 | 41.39 | 2 | 67.2 | 7.5 | 28.6 | 6.8 |
| 1 3 0 | 2.1235 | 42.54 | 2 | 60.8 | 5.8 | 17.6 | 2.5 |
| 2 2 −1 | 2.1034 | 42.97 | 2 | 63.6 | 6.2 | 58.2 | 26.5 |
| 2 −2 0 | 2.0980 | 43.08 | 2 | 63.3 | 6.1 | 26.1 | 5.3 |
| −2 2 1 | 2.0910 | 43.23 | 2 | 3.6 | 0.0 | 19.6 | 3.0 |
| 0 3 0 | 2.0851 | 43.36 | 2 | 20.0 | 0.6 | 23.7 | 4.3 |
| 1 3 3 | 2.0825 | 43.42 | 2 | 71.2 | 7.6 | 67.8 | 35.3 |
| 3 2 0 | 2.0613 | 43.89 | 2 | 38.5 | 2.2 | 48.6 | 17.8 |
| 3 0 −1 | 2.0395 | 44.38 | 2 | 58.7 | 4.9 | 29.3 | 6.4 |
| 2 0 3 | 2.0380 | 44.42 | 2 | 69.2 | 6.8 | 84.5 | 52.7 |
| 3 −1 0 | 2.0100 | 45.07 | 2 | 51.4 | 3.6 | 20.3 | 3.0 |
| 3 2 3 | 1.9961 | 45.40 | 2 | 56.3 | 4.3 | 5.9 | 0.2 |
| 1 0 −3 | 1.9910 | 45.52 | 2 | 64.9 | 5.7 | 16.3 | 1.9 |
| 2 1 −2 | 1.9824 | 45.73 | 2 | 41.8 | 2.3 | 25.3 | 4.5 |
| 3 1 −1 | 1.9787 | 45.82 | 2 | 38.2 | 1.9 | 32.1 | 7.2 |
| −1 2 3 | 1.9620 | 46.23 | 2 | 66.6 | 5.8 | 25.3 | 4.4 |
| 3 3 2 | 1.9608 | 46.26 | 2 | 32.0 | 1.3 | 34.8 | 8.3 |
| 0 3 3 | 1.9462 | 46.63 | 2 | 51.8 | 3.4 | 21.9 | 3.3 |
| 3 −1 1 | 1.9454 | 46.65 | 2 | 53.3 | 3.6 | 61.8 | 25.9 |
| 0 2 −2 | 1.9247 | 47.18 | 2 | 60.2 | 4.5 | 4.6 | 0.1 |
| −1 3 2 | 1.9077 | 47.63 | 2 | 56.1 | 3.8 | 9.1 | 0.5 |
| −2 2 2 | 1.9038 | 47.73 | 2 | 30.9 | 1.2 | 40.3 | 10.6 |
| −3 1 1 | 1.9018 | 47.79 | 2 | 5.8 | 0.0 | 23.2 | 3.5 |
| 1 −3 0 | 1.8865 | 48.20 | 2 | 53.6 | 3.4 | 1.0 | 0.0 |
| 1 2 4 | 1.8787 | 48.41 | 2 | 23.8 | 0.7 | 38.6 | 9.5 |
| 2 2 4 | 1.8440 | 49.38 | 2 | 51.4 | 3.0 | 13.1 | 1.1 |
| 1 −1 3 | 1.8427 | 49.42 | 2 | 30.1 | 1.0 | 34.5 | 7.3 |
| 4 1 1 | 1.8312 | 49.75 | 2 | 47.1 | 2.4 | 22.4 | 3.0 |
| 0 2 4 | 1.7809 | 51.26 | 2 | 31.9 | 1.0 | 26.1 | 4.0 |
| 2 4 2 | 1.7660 | 51.72 | 2 | 65.3 | 4.3 | 29.9 | 5.1 |
| 3 2 −1 | 1.7635 | 51.80 | 2 | 60.6 | 3.7 | 1.3 | 0.0 |
| 3 0 3 | 1.7611 | 51.88 | 2 | 60.1 | 3.6 | 19.6 | 2.2 |
| 1 3 4 | 1.7543 | 52.09 | 2 | 65.8 | 4.3 | 27.8 | 4.3 |
| 3 −1 2 | 1.7496 | 52.24 | 2 | 58.7 | 3.4 | 3.3 | 0.1 |
| 1 4 1 | 1.7435 | 52.44 | 2 | 63.2 | 3.9 | 29.4 | 4.8 |
| 3 0 −2 | 1.7299 | 52.88 | 2 | 4.2 | 0.0 | 31.0 | 5.3 |
| 1 4 3 | 1.7090 | 53.58 | 2 | 60.6 | 3.4 | 17.6 | 1.7 |
| −3 1 2 | 1.6875 | 54.32 | 2 | 32.2 | 0.9 | 23.9 | 3.0 |
| 1 −3 1 | 1.6839 | 54.45 | 2 | 27.8 | 0.7 | 35.3 | 6.5 |
| 3 −2 0 | 1.6812 | 54.54 | 2 | 34.1 | 1.0 | 41.8 | 9.1 |
| −2 3 1 | 1.6733 | 54.82 | 2 | 71.1 | 4.4 | 33.4 | 5.8 |
| −2 2 3 | 1.6466 | 55.79 | 2 | 31.8 | 0.9 | 38.9 | 7.6 |
| 3 4 2 | 1.6413 | 55.98 | 2 | 28.8 | 0.7 | 27.0 | 3.7 |
| 1 4 0 | 1.5996 | 57.57 | 2 | 33.8 | 0.9 | 47.8 | 11.0 |
| 4 0 −1 | 1.5843 | 58.18 | 2 | 20.2 | 0.3 | 26.0 | 3.2 |
| 4 1 −1 | 1.5742 | 58.59 | 2 | 69.3 | 3.6 | 51.5 | 12.4 |
| 3 4 1 | 1.5730 | 58.64 | 2 | 62.9 | 3.0 | 37.6 | 6.6 |
| 2 1 −3 | 1.5721 | 58.68 | 2 | 48.5 | 1.8 | 28.6 | 3.8 |
| 4 −1 0 | 1.5675 | 58.87 | 2 | 1.8 | 0.0 | 36.1 | 6.0 |
| −3 2 2 | 1.5443 | 59.84 | 2 | 32.3 | 0.8 | 35.0 | 5.6 |
| 0 2 −3 | 1.5387 | 60.08 | 2 | 23.9 | 0.4 | 28.0 | 3.5 |
| −1 4 1 | 1.5344 | 60.27 | 2 | 24.5 | 0.4 | 44.1 | 8.7 |
| 3 −1 3 | 1.5165 | 61.05 | 2 | 6.9 | 0.0 | 33.6 | 4.9 |
| 2 −3 1 | 1.5110 | 61.30 | 2 | 48.9 | 1.6 | 31.0 | 4.2 |
| 3 4 4 | 1.5034 | 61.65 | 2 | 30.9 | 0.6 | 30.3 | 4.0 |
| 1 3 −2 | 1.5000 | 61.80 | 2 | 7.9 | 0.0 | 44.3 | 8.5 |
| 4 3 4 | 1.4811 | 62.68 | 2 | 41.1 | 1.1 | 48.8 | 10.1 |
| −2 3 3 | 1.4758 | 62.93 | 2 | 57.2 | 2.1 | 40.0 | 6.7 |
| 1 −1 4 | 1.4662 | 63.38 | 2 | 58.9 | 2.2 | 39.8 | 6.6 |
| 5 2 2 | 1.4603 | 63.67 | 2 | 32.2 | 0.7 | 29.2 | 3.5 |
| 1 1 5 | 1.4571 | 63.83 | 2 | 42.1 | 1.1 | 56.2 | 13.0 |
| −1 4 3 | 1.4559 | 63.89 | 2 | 52.7 | 1.7 | 28.9 | 3.4 |
| 5 1 1 | 1.4551 | 63.93 | 2 | 29.1 | 0.5 | 29.9 | 3.7 |
| 3 0 −3 | 1.4530 | 64.03 | 2 | 22.4 | 0.3 | 39.5 | 6.4 |
| 3 4 0 | 1.4392 | 64.72 | 2 | 1.3 | 0.0 | 29.2 | 3.4 |
| 4 1 4 | 1.4389 | 64.73 | 2 | 23.7 | 0.3 | 37.2 | 5.6 |
| −2 1 4 | 1.4325 | 65.06 | 2 | 43.6 | 1.1 | 57.3 | 13.1 |
| 3 3 5 | 1.4246 | 65.46 | 2 | 29.7 | 0.5 | 44.8 | 8.0 |
| 1 5 2 | 1.4216 | 65.62 | 2 | 33.5 | 0.7 | 30.6 | 3.7 |
| 2 3 −2 | 1.4203 | 65.69 | 2 | 15.2 | 0.1 | 28.7 | 3.3 |
| 2 −2 3 | 1.4186 | 65.78 | 2 | 1.4 | 0.0 | 35.5 | 5.0 |
| −3 3 1 | 1.4114 | 66.16 | 2 | 36.6 | 0.8 | 61.2 | 14.6 |
| 1 5 3 | 1.4068 | 66.40 | 2 | 6.0 | 0.0 | 28.4 | 3.1 |
| 2 −1 4 | 1.4065 | 66.42 | 2 | 35.7 | 0.7 | 36.9 | 5.3 |
| −2 2 4 | 1.4038 | 66.56 | 2 | 61.2 | 2.1 | 44.2 | 7.6 |
| 5 3 2 | 1.4014 | 66.69 | 2 | 55.5 | 1.8 | 43.7 | 7.4 |
| 5 1 0 | 1.3996 | 66.79 | 2 | 58.0 | 1.9 | 41.7 | 6.7 |
| 4 4 4 | 1.3881 | 67.41 | 2 | 49.9 | 1.4 | 41.3 | 6.5 |
| −3 2 3 | 1.3859 | 67.53 | 2 | 20.6 | 0.2 | 31.0 | 3.7 |
| 2 4 5 | 1.3851 | 67.58 | 2 | 1.6 | 0.0 | 33.4 | 4.2 |
| 4 −2 0 | 1.3826 | 67.72 | 2 | 59.5 | 2.0 | 32.1 | 3.9 |
| 3 1 −3 | 1.3778 | 67.99 | 2 | 31.4 | 0.5 | 44.8 | 7.6 |
| −4 1 2 | 1.3769 | 68.03 | 2 | 40.3 | 0.9 | 58.1 | 12.7 |
| 5 1 3 | 1.3698 | 68.44 | 2 | 31.6 | 0.5 | 35.9 | 4.8 |
| 3 5 2 | 1.3691 | 68.47 | 2 | 68.7 | 2.5 | 73.7 | 20.2 |
| 3 1 5 | 1.3631 | 68.82 | 2 | 1.9 | 0.0 | 28.2 | 3.0 |
| 5 3 1 | 1.3610 | 68.94 | 2 | 31.8 | 0.5 | 35.1 | 4.6 |
| 5 0 2 | 1.3587 | 69.07 | 2 | 20.4 | 0.2 | 37.8 | 5.3 |
| −2 4 2 | 1.3536 | 69.37 | 2 | 57.9 | 1.8 | 39.7 | 5.8 |
| 4 −2 1 | 1.3477 | 69.72 | 2 | 0.5 | 0.0 | 32.4 | 3.8 |
| 1 0 5 | 1.3475 | 69.73 | 2 | 50.7 | 1.3 | 31.0 | 3.5 |

### Limits

As a test, six supercells were drawn from the harmonic phonons' own distribution of displacements, with zero-point motion. This is the rms force that the harmonic constants miss in them, as a share of the whole, at the first of 100, 300 and 600 K where it passes 40%. The test's supercell is smaller than the phonons', and has harmonic constants of its own. A large share need not shift an element's mean frequency much.

| T (K) | All atoms of S5 | N | O | Mn | Sn |
| --- | --- | --- | --- | --- | --- |
| 300 | 38% | 27% | 46% | 38% | 23% |
| 600 | 52% | 37% | 61% | 47% | 34% |

Texture, absorption, anomalous scattering and diffuse scattering are left out. The neutron pattern is the nuclei's alone, with no magnetic lines. With the force constants interpolated between the supercell's own wave vectors, S5 has imaginary modes down to 0.14i THz, which are left out of any sum that meets them. At q = (1/8, 0, 1/8) in the conventional cell's reciprocal axes, interpolation gives 0.14i THz, and a supercell that holds that wave vector gives 0.20 THz. So that mode is an artefact of the interpolation. In S5 52% of the rms force at 600 K isn't harmonic, so its values at that temperature and above are rough. For O in S5 46% of the rms force isn't harmonic at 300 K, so that element's motion is rough from there. No separate long-range electric term is added to the phonons, so the splitting of longitudinal from transverse optical modes is missing at Γ and rough near it. Fluorescence from Mn would raise the background at this wavelength (copper Kα₁).

## Local structure and the atoms' vibrations of polymorph S5

The phonons here are calculated in the learned interatomic potential that was used for the structure search.

Total scattering and X-ray absorption fine structure see distances between atoms, blurred by vibration. Neighbours tend to move together, so the blur is less than their separate motions would give. For two atoms joined by the unit vector d, the mean square relative displacement is σ² = d·U₁·d + d·U₂·d − 2⟨(d·u₁)(d·u₂)⟩, where U is an atom's own mean square displacement and the last term is summed over all the phonons with their phases.

### Polymorph S5

The phonons are the learned potential's, from a supercell of 3328 atoms and a mesh of 8×8×8 wave vectors. Distances are those of its static structure, with no thermal expansion.

#### Near contacts

Each row is a set of contacts that symmetry makes equal, in the first shell of its two elements. Two elements are listed if their shortest distance is within 1.25 times the larger of their nearest-neighbour distances. A shell ends at the widest gap in their distances that begins within 1.35 times the shortest. σ² is in Å². The last column is the share of the two atoms' separate motion at 300 K that their moving together removes.

| Pair | Length (Å) | In the primitive cell | σ² at 20 K | σ² at 100 K | σ² at 200 K | σ² at 300 K | σ² at 450 K | σ² at 600 K | Correlation |
| --- | --- | --- | --- | --- | --- | --- | --- | --- | --- |
| N–O | 1.199 | 2 | 0.0015 | 0.0015 | 0.0015 | 0.0015 | 0.0015 | 0.0016 | 96% |
| N–O | 1.204 | 2 | 0.0015 | 0.0015 | 0.0015 | 0.0015 | 0.0015 | 0.0016 | 97% |
| N–O | 1.207 | 2 | 0.0015 | 0.0015 | 0.0015 | 0.0015 | 0.0015 | 0.0016 | 96% |
| N–O | 1.239 | 2 | 0.0016 | 0.0016 | 0.0016 | 0.0017 | 0.0017 | 0.0018 | 95% |
| N–O | 1.240 | 2 | 0.0016 | 0.0016 | 0.0016 | 0.0017 | 0.0017 | 0.0018 | 93% |
| N–O | 1.241 | 2 | 0.0017 | 0.0017 | 0.0017 | 0.0017 | 0.0018 | 0.0019 | 95% |
| N–O | 1.313 | 2 | 0.0020 | 0.0021 | 0.0021 | 0.0021 | 0.0023 | 0.0025 | 94% |
| N–O | 1.314 | 2 | 0.0020 | 0.0020 | 0.0021 | 0.0021 | 0.0022 | 0.0025 | 94% |
| N–O | 1.322 | 2 | 0.0021 | 0.0021 | 0.0021 | 0.0022 | 0.0023 | 0.0026 | 94% |
| Mn–O | 2.164 | 2 | 0.0037 | 0.0040 | 0.0053 | 0.0069 | 0.0096 | 0.0124 | 82% |
| Mn–O | 2.167 | 2 | 0.0036 | 0.0040 | 0.0052 | 0.0067 | 0.0093 | 0.0121 | 77% |
| Mn–O | 2.244 | 2 | 0.0048 | 0.0055 | 0.0080 | 0.0109 | 0.0155 | 0.0203 | 77% |
| Sn–O | 2.067 | 2 | 0.0023 | 0.0023 | 0.0026 | 0.0031 | 0.0040 | 0.0050 | 86% |
| Sn–O | 2.069 | 2 | 0.0023 | 0.0024 | 0.0027 | 0.0032 | 0.0041 | 0.0051 | 92% |
| Sn–O | 2.072 | 2 | 0.0023 | 0.0023 | 0.0027 | 0.0032 | 0.0041 | 0.0052 | 88% |

Where a shell is narrow, a measurement sees its thermal σ² and the static variance of its lengths added together. By kind, and split at any gap of over 0.2 Å, these are:

| Pair | Contacts in the primitive cell | Mean length (Å) | Static variance (Å²) | Thermal σ² at 20 K (Å²) | At 300 K | Range of lengths (Å) | Range of σ² at 300 K |
| --- | --- | --- | --- | --- | --- | --- | --- |
| N–O | 18 | 1.253 | 0.0022 | 0.0017 | 0.0018 | 1.199 to 1.322 | 0.0015 to 0.0022 |
| Mn–O | 6 | 2.192 | 0.0014 | 0.0040 | 0.0082 | 2.164 to 2.244 | 0.0067 to 0.0109 |
| Sn–O | 6 | 2.069 | 0.0000 | 0.0023 | 0.0032 | 2.067 to 2.072 | 0.0031 to 0.0032 |

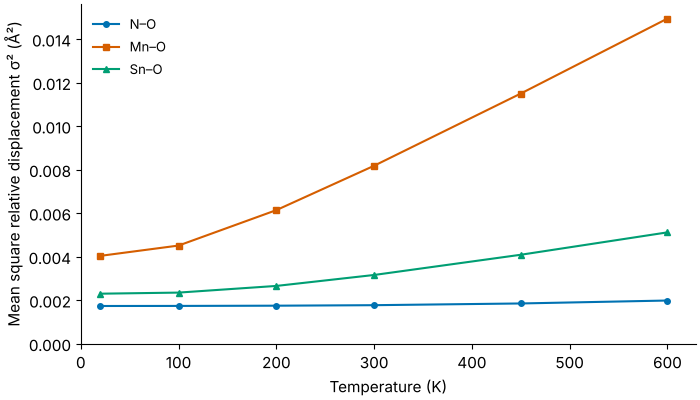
The mean σ² of each kind of near contact in S5. A stiff bond has a small value that rises slowly.

#### Pair distribution

Every pair within 13.5 Å adds a Gaussian of variance σ² at its distance. With ρᵢⱼ(r) the pairs of two elements per Å and per atom, each counted from both of its atoms, ρ the atoms per Å³ and w an element's weight, G(r) = Σ wᵢ·wⱼ·ρᵢⱼ(r)/(⟨w⟩²·r) − 4πr·ρ. Here ρ = 1/12.429. For X-rays w is taken as the atomic number, and for neutrons it is the natural element's scattering length in pymatgen's table. That length is negative for Mn, whose pairs with the other elements give negative peaks. At 300 K, in 1/Å²:

| r (Å) | X-rays | neutrons |
| --- | --- | --- |
| 1.20 | 2.35 | 7.63 |
| 1.30 | 1.03 | 4.50 |
| 1.40 | −1.10 | −0.64 |
| 1.50 | −1.52 | −1.52 |
| 1.60 | −1.62 | −1.62 |
| 1.70 | −1.72 | −1.72 |
| 1.80 | −1.82 | −1.82 |
| 1.90 | −1.84 | −1.91 |
| 2.00 | 1.29 | −1.35 |
| 2.10 | 5.80 | 0.60 |
| 2.20 | 2.40 | 0.77 |
| 2.30 | −1.39 | −2.33 |
| 2.40 | −2.19 | −2.40 |
| 2.50 | −2.28 | −2.21 |
| 2.60 | −2.00 | −1.74 |
| 2.70 | −1.52 | −0.98 |
| 2.80 | −0.78 | −0.05 |
| 2.90 | 1.61 | 1.30 |
| 3.00 | 4.07 | 1.95 |
| 3.10 | 2.96 | 0.80 |
| 3.20 | 1.49 | 0.24 |
| 3.30 | −0.13 | 0.02 |
| 3.40 | −1.14 | −0.13 |
| 3.50 | −1.71 | −0.39 |
| 3.60 | −2.01 | −0.60 |
| 3.70 | −2.05 | −0.44 |
| 3.80 | −1.89 | 0.05 |
| 3.90 | −1.57 | 0.59 |
| 4.00 | −0.26 | 1.19 |
| 4.10 | 1.64 | 1.56 |
| 4.20 | 0.53 | 0.70 |
| 4.30 | −0.14 | 0.29 |
| 4.40 | −0.20 | 0.64 |
| 4.50 | −0.12 | 1.09 |
| 4.60 | −0.20 | 1.22 |
| 4.70 | −0.50 | 1.00 |
| 4.80 | −0.82 | 0.76 |
| 4.90 | −0.89 | 0.63 |
| 5.00 | −0.72 | 0.13 |
| 5.10 | −0.10 | −0.46 |
| 5.20 | 0.81 | −0.71 |
| 5.30 | 1.02 | −1.01 |
| 5.40 | 0.35 | −1.31 |
| 5.50 | −0.46 | −1.39 |
| 5.60 | −0.92 | −1.29 |
| 5.70 | −1.02 | −1.21 |
| 5.80 | −0.60 | −1.10 |
| 5.90 | 0.57 | −0.76 |
| 6.00 | 1.53 | −0.39 |
| 6.10 | 1.06 | −0.05 |
| 6.20 | 0.19 | 0.19 |
| 6.30 | −0.27 | 0.19 |
| 6.40 | −0.46 | −0.07 |
| 6.50 | −0.48 | −0.44 |
| 6.60 | −0.29 | −0.58 |
| 6.70 | −0.05 | −0.47 |
| 6.80 | 0.12 | −0.18 |
| 6.90 | 0.45 | 0.28 |
| 7.00 | 1.16 | 0.86 |
| 7.10 | 1.90 | 1.11 |
| 7.20 | 1.92 | 0.92 |
| 7.30 | 1.13 | 0.59 |
| 7.40 | 0.34 | 0.31 |
| 7.50 | 0.09 | 0.23 |
| 7.60 | 0.13 | 0.30 |
| 7.70 | −0.05 | 0.32 |
| 7.80 | −0.52 | 0.19 |
| 7.90 | −0.90 | 0.04 |
| 8.00 | −0.93 | 0.04 |

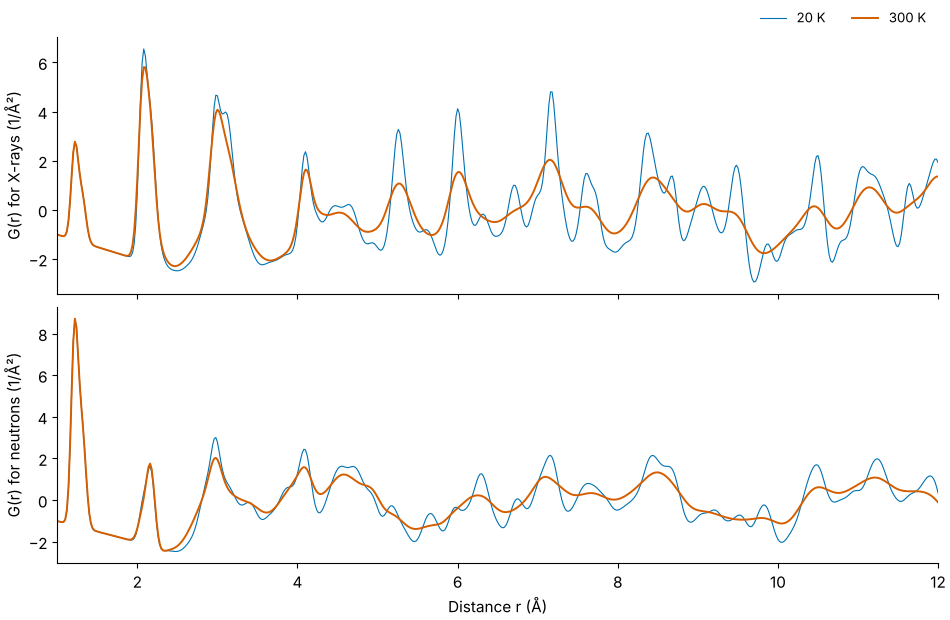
The reduced pair distribution function of S5 at 20 and 300 K, weighted for X-rays and for neutrons. The peaks' widths come from harmonic vibration alone, with no instrument's blur.

#### Kinetic energies and isotopes

An atom's kinetic energy K is half of its share of every mode's energy, and its mean force constant is its mass times its mean square angular frequency. K exceeds the classical 3kT/2 by an amount that, when hot, goes as the force constant over the mass, so among one element's sites the stiffest draws the heavy isotopes most. Modes too soft to count elsewhere are given their classical energy here. For a nominal isotope one unit heavier than the element's mean mass m, whether or not it has one, ln β = (K/kT − 3/2)/(m + 1), to first order in the mass. For the first site below at 300 K that is (95.225/25.852 − 1.5)/(14.01 + 1) = 145.50×10⁻³. Between two phases at equilibrium the difference of their 1000 ln β is the vibrational part of the fractionation, per thousand. In the heaviest elements the nucleus's size matters more.

| Element | Atoms | Nearest neighbour (Å) | K at 20 K (meV) | K at 300 K | K at 600 K | Force constant (N/m) | 1000 ln β at 300 K | At 600 K |
| --- | --- | --- | --- | --- | --- | --- | --- | --- |
| N | 2 | 1.204 | 87.964 | 95.225 | 114.841 | 965 | 145.50 | 48.05 |
| N | 2 | 1.207 | 87.558 | 94.789 | 114.492 | 955 | 144.37 | 47.60 |
| N | 2 | 1.199 | 87.793 | 95.009 | 114.744 | 965 | 144.94 | 47.93 |
| O | 2 | 1.239 | 46.230 | 62.258 | 92.085 | 411 | 53.43 | 16.53 |
| O | 2 | 1.199 | 46.226 | 63.695 | 93.558 | 467 | 56.70 | 18.21 |
| O | 2 | 1.204 | 45.668 | 63.387 | 93.290 | 457 | 56.00 | 17.90 |
| O | 2 | 1.207 | 45.461 | 62.958 | 92.961 | 446 | 55.02 | 17.53 |
| O | 2 | 1.241 | 45.676 | 61.670 | 91.656 | 397 | 52.09 | 16.04 |
| O | 2 | 1.240 | 45.608 | 62.056 | 91.932 | 406 | 52.97 | 16.36 |
| O | 2 | 1.314 | 45.976 | 60.564 | 90.366 | 349 | 49.57 | 14.57 |
| O | 2 | 1.313 | 46.805 | 60.792 | 90.471 | 352 | 50.09 | 14.69 |
| O | 2 | 1.322 | 46.158 | 60.192 | 90.037 | 339 | 48.73 | 14.20 |
| Mn | 1 | 2.164 | 15.891 | 41.544 | 78.986 | 126 | 1.91 | 0.49 |
| Sn | 1 | 2.067 | 17.671 | 42.737 | 79.644 | 402 | 1.28 | 0.34 |

### Limits

As a test, six supercells were drawn from the harmonic phonons' own distribution of displacements, with zero-point motion. This is the rms force that the harmonic constants miss in them, as a share of the whole, at the first of 100, 300 and 600 K where it passes 40%. The test's supercell is smaller than the phonons', and has harmonic constants of its own. A large share need not shift an element's mean frequency much.

| T (K) | All atoms of S5 | N | O | Mn | Sn |
| --- | --- | --- | --- | --- | --- |
| 300 | 38% | 27% | 46% | 38% | 23% |
| 600 | 52% | 37% | 61% | 47% | 34% |

The motion is harmonic, so the peaks are symmetric. These values have no error bar of their own. With the force constants interpolated between the supercell's own wave vectors, S5 has imaginary modes down to 0.14i THz, which are left out of any sum that meets them. At q = (1/8, 0, 1/8) in the conventional cell's reciprocal axes, interpolation gives 0.14i THz, and a supercell that holds that wave vector gives 0.20 THz. So that mode is an artefact of the interpolation. The potential has no spins, so magnetic order, its heat capacity and its coupling to the lattice are left out. In S5 52% of the rms force at 600 K isn't harmonic, so its values at that temperature and above are rough. For O in S5 46% of the rms force isn't harmonic at 300 K, so that element's motion is rough from there. No separate long-range electric term is added to the phonons, so the splitting of longitudinal from transverse optical modes is missing at Γ and rough near it.

## Optical properties of MnSnN6O18 in polymorph S5

It is one ordered structure, in space group P-1.

#### Set-up

The cell has 26 atoms, and these vectors in Å, which fix the axes x, y and z and all fractional coordinates: a₁ = (7.1299, 0.0065, -0.0223); a₂ = (2.2860, 6.7968, -0.0222); a₃ = (2.3151, 2.8441, 6.6241). The ground state is that of r²SCAN+rVV10 in VASP, at 600 eV on a 4×4×4 mesh, with 167 valence electrons. A Hubbard U − J of 2.2 eV on the d shell of Mn is added, as calculated in VASP for this composition, chosen within the range tried to match HSE06's moment, and the structure is kept as it was relaxed, without a U and with the relaxation's own spins. The spins are parallel, as in the relaxation, which need not be the lowest order.

```
       N       E                     dE             d eps       ncg     rms          rms(c)
DAV:   1     0.255182795472E+04    0.25518E+04   -0.89078E+04 31466   0.552E+03
DAV:   2     0.232411372230E+03   -0.23194E+04   -0.21440E+04 30896   0.170E+03
DAV:   3    -0.246850857718E+03   -0.47926E+03   -0.46088E+03 31632   0.495E+02
DAV:   4    -0.286065562937E+03   -0.39215E+02   -0.37989E+02 31360   0.129E+02
DAV:   5    -0.288893395869E+03   -0.28278E+01   -0.27235E+01 28128   0.270E+01
DAV:   6    -0.289266185245E+03   -0.37279E+00   -0.36111E+00 24536   0.106E+01    0.484E+01
DAV:   7    -0.215310667778E+03    0.73956E+02   -0.78568E+01 28616   0.900E+01    0.285E+01
DAV:   8    -0.212833789835E+03    0.24769E+01   -0.97143E+00 31160   0.607E+01    0.218E+01
DAV:   9    -0.211992667163E+03    0.84112E+00   -0.90787E+00 30360   0.471E+01    0.108E+01
DAV:  10    -0.212180810217E+03   -0.18814E+00   -0.15254E+00 30076   0.191E+01    0.896E+00
DAV:  11    -0.212261011672E+03   -0.80201E-01   -0.99090E-01 30336   0.219E+01    0.285E+00
DAV:  12    -0.212287275497E+03   -0.26264E-01   -0.20626E-01 28342   0.686E+00    0.158E+00
DAV:  13    -0.212292581565E+03   -0.53061E-02   -0.87602E-02 30220   0.490E+00    0.100E+00
DAV:  14    -0.212291543600E+03    0.10380E-02   -0.18352E-02 29758   0.290E+00    0.659E-01
DAV:  15    -0.212292819531E+03   -0.12759E-02   -0.70385E-03 30214   0.104E+00    0.254E-01
DAV:  16    -0.212292425902E+03    0.39363E-03   -0.19278E-03 29558   0.881E-01    0.125E-01
DAV:  17    -0.212292351651E+03    0.74252E-04   -0.76707E-04 30052   0.265E-01    0.358E-02
DAV:  18    -0.212292374723E+03   -0.23073E-04   -0.67271E-05 20908   0.182E-01    0.182E-02
DAV:  19    -0.212292403456E+03   -0.28733E-04   -0.17013E-05 13202   0.109E-01    0.914E-03
DAV:  20    -0.212292407859E+03   -0.44034E-05   -0.20018E-05 14144   0.515E-02
   1 F= -.21229241E+03 E0= -.21229241E+03  d E =-.518865E-13  mag=     4.9999
```

Its density was then held while many empty bands were found on other meshes. ε₂ is the sum of the squared dipoles of all the vertical transitions at each energy, integrated by tetrahedra, and ε₁ follows from it by the Kramers–Kronig relation. This treats electrons and holes as independent, so it has no excitons, no local fields and no transitions that need a phonon. These are the optical run's main settings.

```
ENCUT = 600
NBANDS = 190
ISMEAR = -5
SIGMA = 0.03
ISPIN = 2
LDAU = True
LDAUL = -1 -1 2 -1
LDAUU = 0.0 0.0 2.2 0.0
METAGGA = R2SCAN
LUSE_VDW = True
BPARAM = 11.95
CPARAM = 0.0093
ICHARG = 11
LOPTICS = True
OMEGAMAX = 120
NEDOS = 12001
CSHIFT = 1e-06
```

#### Convergence

On the 2×3×2 mesh VASP's real part begins with the static tensor:

```
  frequency dependent      REAL DIELECTRIC FUNCTION (independent particle, no local field effects) density-density
     E(ev)        X           Y           Z          XY          YZ          ZX
    0.000000    2.983264    3.190574    2.920165    0.480246   -0.104274   -0.008974
```

On the 3×4×3 mesh VASP's real part begins with the static tensor:

```
  frequency dependent      REAL DIELECTRIC FUNCTION (independent particle, no local field effects) density-density
     E(ev)        X           Y           Z          XY          YZ          ZX
    0.000000    2.982504    3.188587    2.920988    0.478852   -0.102734   -0.008647
```

| Mesh | Distinct points | Bands | Complete to (eV) | Least direct gap (eV) | ε₁(0) along x | Along y | Along z | Mean |
| --- | --- | --- | --- | --- | --- | --- | --- | --- |
| 2×3×2 | 8 | 192 | 27.37 | 2.903 | 2.983 | 3.191 | 2.920 | 3.031 |
| 3×4×3 | 19 | 192 | 27.14 | 2.928 | 2.982 | 3.189 | 2.921 | 3.031 |

A run is complete up to its top band's lowest level, measured from the valence top. VASP rounds the number of bands up to suit its processors, so two meshes can have unlike numbers. The finer mesh is the one used from here on. As a check, the static limit was also summed directly from the dipoles at the mesh's points, as ε = 1 + (8π e²/V) Σ w r²/ΔE, where r² is the squared dipole as a mean over x, y and z, with e² = 14.400 eV Å, V = 321.56 Å³ and w each point's weight with its spins. That gives 3.030, against 3.031 from VASP. Up to 25 eV, where both runs are complete, this sum is 2.941 on the coarser mesh and 2.941 on the finer. The table shows how this sum and the oscillator strengths build up with the transitions' energy.

| Up to (eV) | ε₁(0) so far | Electrons' worth of strength |
| --- | --- | --- |
| 3 | 1.002 | 0.00 |
| 4 | 1.050 | 0.14 |
| 5 | 1.164 | 0.71 |
| 6 | 1.714 | 4.69 |
| 7 | 1.953 | 6.95 |
| 8 | 2.014 | 7.75 |
| 9 | 2.065 | 8.61 |
| 10 | 2.133 | 10.05 |
| 12 | 2.277 | 14.04 |
| 14 | 2.387 | 18.42 |
| 16 | 2.538 | 26.35 |
| 18 | 2.686 | 36.30 |
| 20 | 2.797 | 45.60 |
| 22 | 2.872 | 53.22 |
| 24 | 2.922 | 59.35 |
| 26 | 2.956 | 64.37 |
| 28 | 2.978 | 68.03 |
| 30 | 2.994 | 71.18 |
| all | 3.030 | 83.66 |

A complete set of bands would give about the cell's 167 electrons, so 83 are missing, all in transitions above 27.14 eV. One electron's strength at the energy ΔE adds (4π e² ħ²/mV)/ΔE² = 4.29 eV²/ΔE² to the static permittivity. So the permittivity here is too low, by at most 83 × 4.29/27.14² = 0.49, and by less as far as those transitions lie higher.

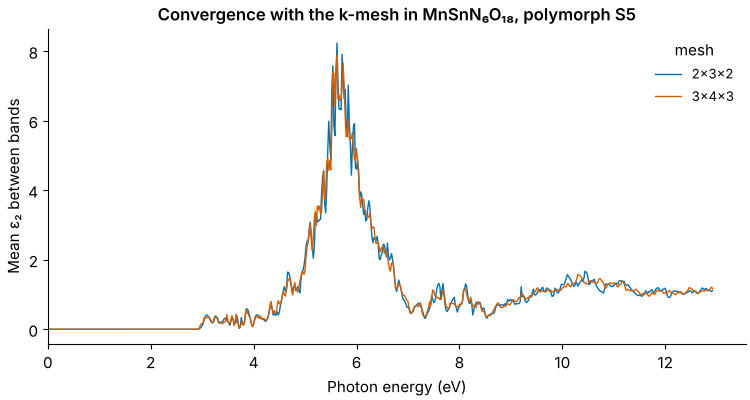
The mean ε₂ of transitions between bands on each k-mesh, as calculated, with no shift and no further smoothing.

#### The gap

The band edges were sought on the finer mesh and in a further run at the held density, at Γ and at the points where the band edges lay without a U. These are VASP's levels in eV round the gap, where the edges and the least direct gap lie.

```
 spin component 1
 k-point     2 :       0.0000    0.5000    0.5000
  band No.  band energies     occupation
     85       0.8536      1.00000
     86       1.0430      1.00000
     87       4.1339      0.00000
     88       4.1381      0.00000
 spin component 2
 k-point     4 :       0.3333    0.2500    0.0000
  band No.  band energies     occupation
     80      -0.0505      1.00000
     81       0.0288      1.00000
     82       3.8882      0.00000
     83       4.2578      0.00000
 spin component 1
 k-point     1 :      -0.3333    0.2500    0.3333
  band No.  band energies     occupation
     85       0.8177      1.00000
     86       1.0256      1.00000
     87       3.9539      0.00000
     88       4.2962      0.00000
```

So r²SCAN+rVV10+U has the valence top at (0, 0.5, 0.5), spin 1 and the conduction bottom at (0.333, 0.25, 0), spin 2, and its gap is 3.8882 − 1.0430 = 2.845 eV. The least direct gap is 2.928 eV, at (-0.333, 0.25, 0.333), spin 1.

A semilocal functional tends to make gaps too narrow, so the levels were calculated again in the hybrid HSE06, with no U. A gap needs fewer k-points than a spectrum does. It was run at 500 eV on a 2×2×2 mesh, with the points where the band edges lay without a U added at no weight where the mesh lacks them. r²SCAN+U was run first with the same settings and no rVV10, to give the starting orbitals and a gap to compare with.

```
 spin component 1
 k-point     1 :       0.0000    0.0000    0.0000
  band No.  band energies     occupation
     85       0.7917      1.00000
     86       0.9788      1.00000
     87       4.1970      0.00000
     88       4.2376      0.00000
 k-point     2 :       0.5000    0.0000    0.0000
  band No.  band energies     occupation
     85       0.8200      1.00000
     86       0.9821      1.00000
     87       3.8986      0.00000
     88       4.3092      0.00000
 k-point     3 :       0.0000    0.5000    0.0000
  band No.  band energies     occupation
     85       0.7733      1.00000
     86       0.9540      1.00000
     87       4.1702      0.00000
     88       4.1881      0.00000
 k-point     4 :       0.5000    0.5000    0.0000
  band No.  band energies     occupation
     85       0.7958      1.00000
     86       0.9663      1.00000
     87       4.0971      0.00000
     88       4.2720      0.00000
 k-point     5 :       0.0000    0.0000    0.5000
  band No.  band energies     occupation
     85       0.8031      1.00000
     86       0.9580      1.00000
     87       4.2122      0.00000
     88       4.2165      0.00000
 k-point     6 :       0.5000    0.0000    0.5000
  band No.  band energies     occupation
     85       0.7424      1.00000
     86       1.0135      1.00000
     87       4.0993      0.00000
     88       4.2225      0.00000
 k-point     7 :       0.0000    0.5000    0.5000
  band No.  band energies     occupation
     85       0.8533      1.00000
     86       1.0418      1.00000
     87       4.1434      0.00000
     88       4.1472      0.00000
 k-point     8 :       0.5000    0.5000    0.5000
  band No.  band energies     occupation
     85       0.7880      1.00000
     86       1.0041      1.00000
     87       4.0135      0.00000
     88       4.3451      0.00000
 k-point     9 :      -0.2500    0.0000    0.2500
  band No.  band energies     occupation
     85       0.8185      1.00000
     86       0.9776      1.00000
     87       4.0327      0.00000
     88       4.3097      0.00000
 spin component 2
 k-point     1 :       0.0000    0.0000    0.0000
  band No.  band energies     occupation
     80      -0.0459      1.00000
     81      -0.0253      1.00000
     82       3.9648      0.00000
     83       4.2732      0.00000
 k-point     2 :       0.5000    0.0000    0.0000
  band No.  band energies     occupation
     80      -0.0578      1.00000
     81       0.0563      1.00000
     82       3.9355      0.00000
     83       4.0558      0.00000
 k-point     3 :       0.0000    0.5000    0.0000
  band No.  band energies     occupation
     80      -0.0310      1.00000
     81       0.0209      1.00000
     82       4.0957      0.00000
     83       4.2082      0.00000
 k-point     4 :       0.5000    0.5000    0.0000
  band No.  band energies     occupation
     80      -0.0618      1.00000
     81       0.0366      1.00000
     82       3.9180      0.00000
     83       4.3062      0.00000
 k-point     5 :       0.0000    0.0000    0.5000
  band No.  band energies     occupation
     80      -0.0413      1.00000
     81       0.0148      1.00000
     82       3.9552      0.00000
     83       4.2495      0.00000
 k-point     6 :       0.5000    0.0000    0.5000
  band No.  band energies     occupation
     80      -0.1112      1.00000
     81      -0.0401      1.00000
     82       3.9928      0.00000
     83       4.2662      0.00000
 k-point     7 :       0.0000    0.5000    0.5000
  band No.  band energies     occupation
     80      -0.0581      1.00000
     81      -0.0165      1.00000
     82       4.0396      0.00000
     83       4.1843      0.00000
 k-point     8 :       0.5000    0.5000    0.5000
  band No.  band energies     occupation
     80      -0.0133      1.00000
     81       0.0069      1.00000
     82       4.0400      0.00000
     83       4.1042      0.00000
 k-point     9 :      -0.2500    0.0000    0.2500
  band No.  band energies     occupation
     80      -0.0495      1.00000
     81       0.0179      1.00000
     82       3.9074      0.00000
     83       4.2211      0.00000
```

Its gap is 3.8986 − 1.0418 = 2.857 eV, and its least direct gap among these few points 2.917 eV. The hybrid then took these settings and cycles.

```
ENCUT = 500
NBANDS = 96
ISPIN = 2
GGA = PE
LHFCALC = True
HFSCREEN = 0.20787
PRECFOCK = Fast
```

```
       N       E                     dE             d eps       ncg     rms          rms(c)
DAV:   1    -0.219674674284E+03   -0.21967E+03   -0.22616E+00  4976   0.156E+01    0.100E+00
DAV:   2    -0.219722999632E+03   -0.48325E-01   -0.33156E-01  6848   0.381E+00    0.801E-01
DAV:   3    -0.219722002266E+03    0.99737E-03   -0.20287E-02  6608   0.919E-01    0.566E-01
DAV:   4    -0.219720993087E+03    0.10092E-02   -0.38427E-03  5216   0.470E-01    0.402E-01
DAV:   5    -0.219720553769E+03    0.43932E-03   -0.59146E-04  2784   0.300E-01    0.293E-01
DAV:   6    -0.219720296518E+03    0.25725E-03   -0.36012E-04  2528   0.262E-01    0.213E-01
DAV:   7    -0.219720176345E+03    0.12017E-03   -0.27274E-04  2624   0.268E-01
   1 F= -.21972018E+03 E0= -.21972018E+03  d E =-.516151E-12  mag=     5.0000
```

These are its levels at every point that was run.

```
 spin component 1
 k-point     1 :       0.0000    0.0000    0.0000
  band No.  band energies     occupation
     85       0.0308      1.00000
     86       0.2259      1.00000
     87       4.6321      0.00000
     88       4.7969      0.00000
 k-point     2 :       0.5000    0.0000    0.0000
  band No.  band energies     occupation
     85       0.0394      1.00000
     86       0.2319      1.00000
     87       4.3486      0.00000
     88       4.8607      0.00000
 k-point     3 :       0.0000    0.5000    0.0000
  band No.  band energies     occupation
     85      -0.0043      1.00000
     86       0.1991      1.00000
     87       4.6522      0.00000
     88       4.7357      0.00000
 k-point     4 :       0.5000    0.5000    0.0000
  band No.  band energies     occupation
     85       0.0197      1.00000
     86       0.2157      1.00000
     87       4.5584      0.00000
     88       4.8218      0.00000
 k-point     5 :       0.0000    0.0000    0.5000
  band No.  band energies     occupation
     85       0.0237      1.00000
     86       0.2089      1.00000
     87       4.7300      0.00000
     88       4.7582      0.00000
 k-point     6 :       0.5000    0.0000    0.5000
  band No.  band energies     occupation
     85      -0.0199      1.00000
     86       0.2607      1.00000
     87       4.5610      0.00000
     88       4.7655      0.00000
 k-point     7 :       0.0000    0.5000    0.5000
  band No.  band energies     occupation
     85       0.0646      1.00000
     86       0.2907      1.00000
     87       4.6399      0.00000
     88       4.6813      0.00000
 k-point     8 :       0.5000    0.5000    0.5000
  band No.  band energies     occupation
     85       0.0040      1.00000
     86       0.2501      1.00000
     87       4.4849      0.00000
     88       4.9143      0.00000
 k-point     9 :      -0.2500    0.0000    0.2500
  band No.  band energies     occupation
     85       0.0388      1.00000
     86       0.2266      1.00000
     87       4.5006      0.00000
     88       4.8758      0.00000
 spin component 2
 k-point     1 :       0.0000    0.0000    0.0000
  band No.  band energies     occupation
     80      -1.0279      1.00000
     81      -0.9836      1.00000
     82       4.4321      0.00000
     83       4.7804      0.00000
 k-point     2 :       0.5000    0.0000    0.0000
  band No.  band energies     occupation
     80      -1.0316      1.00000
     81      -0.9050      1.00000
     82       4.3837      0.00000
     83       4.5504      0.00000
 k-point     3 :       0.0000    0.5000    0.0000
  band No.  band energies     occupation
     80      -0.9861      1.00000
     81      -0.9330      1.00000
     82       4.6138      0.00000
     83       4.6872      0.00000
 k-point     4 :       0.5000    0.5000    0.0000
  band No.  band energies     occupation
     80      -1.0365      1.00000
     81      -0.9228      1.00000
     82       4.3717      0.00000
     83       4.8569      0.00000
 k-point     5 :       0.0000    0.0000    0.5000
  band No.  band energies     occupation
     80      -1.0015      1.00000
     81      -0.9437      1.00000
     82       4.4446      0.00000
     83       4.7584      0.00000
 k-point     6 :       0.5000    0.0000    0.5000
  band No.  band energies     occupation
     80      -1.0917      1.00000
     81      -0.9978      1.00000
     82       4.4412      0.00000
     83       4.8115      0.00000
 k-point     7 :       0.0000    0.5000    0.5000
  band No.  band energies     occupation
     80      -1.0225      1.00000
     81      -0.9767      1.00000
     82       4.5258      0.00000
     83       4.7244      0.00000
 k-point     8 :       0.5000    0.5000    0.5000
  band No.  band energies     occupation
     80      -0.9680      1.00000
     81      -0.9485      1.00000
     82       4.5074      0.00000
     83       4.6039      0.00000
 k-point     9 :      -0.2500    0.0000    0.2500
  band No.  band energies     occupation
     80      -1.0164      1.00000
     81      -0.9429      1.00000
     82       4.3722      0.00000
     83       4.7113      0.00000
```

The valence top lies at (0, 0.5, 0.5) in spin 1 and the conduction bottom at (0.5, 0, 0) in spin 1, so the gap is 4.3486 − 0.2907 = 4.058 eV. Among these points the least direct gap is 4.117 eV, at (0.5, 0, 0). At the same settings the hybrid thus changes the gap by +1.201 eV. Those settings, with no rVV10, a lower cutoff and fewer points, take the gap from r²SCAN+rVV10+U's 2.845 to 2.857 eV, which no error bar here covers. Against the gap of the spectrum's own bands, HSE06's lies 4.0579 − 2.8452 = 1.2127 eV higher. Moving all their empty levels up by that puts their least direct gap at 2.928 + 1.213 = 4.14 eV.

These are the gaps within each spin, from the levels of those two runs.

| Spin | r²SCAN+U (eV) | HSE06 (eV) | Change |
| --- | --- | --- | --- |
| 1 | 2.857 | 4.058 | +1.201 |
| 2 | 3.852 | 5.277 | +1.425 |

So one shift doesn't suit every transition. The table of error bars also has the values with all of them moved by 1.425 eV, which shows what that could do to the permittivity and index, and doesn't apply to the edge.

For an error bar both were run again on a 1×2×1 mesh. First r²SCAN+U, then HSE06:

```
 spin component 1
 k-point     3 :       0.0000    0.5000    0.5000
  band No.  band energies     occupation
     85       0.8484      1.00000
     86       1.0382      1.00000
     87       4.1451      0.00000
     88       4.1473      0.00000
 spin component 2
 k-point     4 :      -0.2500    0.0000    0.2500
  band No.  band energies     occupation
     80      -0.0518      1.00000
     81       0.0156      1.00000
     82       3.9085      0.00000
     83       4.2206      0.00000
```

```
 spin component 1
 k-point     3 :       0.0000    0.5000    0.5000
  band No.  band energies     occupation
     85       0.0495      1.00000
     86       0.2910      1.00000
     87       4.6328      0.00000
     88       4.6794      0.00000
 spin component 2
 k-point     4 :      -0.2500    0.0000    0.2500
  band No.  band energies     occupation
     80      -1.0115      1.00000
     81      -0.9375      1.00000
     82       4.3672      0.00000
     83       4.7020      0.00000
```

Here the gaps are 3.9085 − 1.0382 = 2.870 eV and 4.3672 − 0.2910 = 4.076 eV, so the hybrid's change is +1.206 eV. HSE06's gaps on the two meshes differ by |4.0579 − 4.0762| = 0.0183 eV.

Spin–orbit coupling was left out, since without a U no p, d or f shell of arsenic or a heavier element makes up 5% of either band edge.

#### Which transitions are allowed

A transition's oscillator strength along an axis is f = ΔE |r|² / (ħ²/2m), with r the dipole between its two states, read from VASP's file WAVEDER. It is added up over degenerate levels, for one spin. ħ²/2m is 3.810 eV Å². Here and below, physical constants are CODATA's. V1 is the highest filled band and C1 the lowest empty one. Here a transition counts as allowed if f reaches 0.05 along some axis, as forbidden if it stays under 0.001, and as weak in between. These are the lowest at the points of the further run, among those from at most the 11 highest filled bands to at most the 7 lowest empty ones, with r²SCAN+rVV10+U's own energies.

At (-0.333, 0.25, 0.333):

| ΔE (eV) | Spin | From | To | r² along x, y, z (Å²) | f along x | f along y | f along z | Kind |
| --- | --- | --- | --- | --- | --- | --- | --- | --- |
| 2.928 | 1 | V1 (Mn d 49% and O p 47%) | C1 (O p 48% and N p 34%) | 0.0267, 0.0704, 0.0002 | 0.0206 | 0.0541 | 0.0001 | allowed |
| 3.136 | 1 | V2 (O p 51% and Mn d 45%) | C1 (O p 48% and N p 34%) | 0.0126, 0.0005, 0.0583 | 0.0104 | 0.0004 | 0.0480 | weak |
| 3.271 | 1 | V1 (Mn d 49% and O p 47%) | C2 (O p 50% and N p 43%) | 0.0045, 0.0001, 0.0116 | 0.0039 | 0.0001 | 0.0100 | weak |
| 3.333 | 1 | V1 (Mn d 49% and O p 47%) | C3 (O p 51% and N p 42%) | 0.0000, 0.0304, 0.0019 | 0.0000 | 0.0266 | 0.0017 | weak |
| 3.443 | 1 | V1 (Mn d 49% and O p 47%) | C4 (O p 51% and N p 43%) | 0.0009, 0.0003, 0.0045 | 0.0008 | 0.0003 | 0.0041 | weak |
| 3.478 | 1 | V2 (O p 51% and Mn d 45%) | C2 (O p 50% and N p 43%) | 0.0009, 0.0018, 0.0012 | 0.0008 | 0.0016 | 0.0011 | weak |
| 3.541 | 1 | V2 (O p 51% and Mn d 45%) | C3 (O p 51% and N p 42%) | 0.0344, 0.0278, 0.0009 | 0.0320 | 0.0259 | 0.0008 | weak |
| 3.584 | 1 | V1 (Mn d 49% and O p 47%) | C5 (O p 55% and N p 39%) | 0.0062, 0.0108, 0.0041 | 0.0058 | 0.0102 | 0.0039 | weak |
| 3.647 | 1 | V1 (Mn d 49% and O p 47%) | C6 (O p 53% and N p 42%) | 0.0014, 0.0062, 0.0053 | 0.0014 | 0.0059 | 0.0051 | weak |
| 3.651 | 1 | V2 (O p 51% and Mn d 45%) | C4 (O p 51% and N p 43%) | 0.0154, 0.0004, 0.0005 | 0.0147 | 0.0004 | 0.0005 | weak |
| 3.792 | 1 | V2 (O p 51% and Mn d 45%) | C5 (O p 55% and N p 39%) | 0.0035, 0.0004, 0.0003 | 0.0035 | 0.0004 | 0.0003 | weak |
| 3.855 | 1 | V2 (O p 51% and Mn d 45%) | C6 (O p 53% and N p 42%) | 0.0078, 0.0082, 0.0022 | 0.0079 | 0.0083 | 0.0022 | weak |

At (0, 0.5, 0.5):

| ΔE (eV) | Spin | From | To | r² along x, y, z (Å²) | f along x | f along y | f along z | Kind |
| --- | --- | --- | --- | --- | --- | --- | --- | --- |
| 3.091 | 1 | V1 (Mn d 49% and O p 47%) | C1 (O p 51% and N p 43%) | 0.0207, 0.0716, 0.0015 | 0.0168 | 0.0580 | 0.0012 | allowed |
| 3.095 | 1 | V1 (Mn d 49% and O p 47%) | C2 (O p 46% and N p 37%) | 0.0000, 0.0000, 0.0000 | 0.0000 | 0.0000 | 0.0000 | forbidden |
| 3.280 | 1 | V2 (O p 54% and Mn d 43%) | C1 (O p 51% and N p 43%) | 0.0096, 0.0070, 0.0089 | 0.0083 | 0.0060 | 0.0077 | weak |
| 3.284 | 1 | V2 (O p 54% and Mn d 43%) | C2 (O p 46% and N p 37%) | 0.0000, 0.0000, 0.0000 | 0.0000 | 0.0000 | 0.0000 | forbidden |
| 3.318 | 1 | V1 (Mn d 49% and O p 47%) | C3 (O p 55% and N p 40%) | 0.0006, 0.0052, 0.0074 | 0.0005 | 0.0045 | 0.0065 | weak |
| 3.507 | 1 | V2 (O p 54% and Mn d 43%) | C3 (O p 55% and N p 40%) | 0.0468, 0.0240, 0.0010 | 0.0431 | 0.0221 | 0.0009 | weak |
| 3.521 | 1 | V1 (Mn d 49% and O p 47%) | C4 (O p 52% and N p 42%) | 0.0000, 0.0000, 0.0000 | 0.0000 | 0.0000 | 0.0000 | forbidden |
| 3.556 | 1 | V1 (Mn d 49% and O p 47%) | C5 (O p 52% and N p 44%) | 0.0001, 0.0045, 0.0148 | 0.0001 | 0.0042 | 0.0138 | weak |
| 3.673 | 1 | V1 (Mn d 49% and O p 47%) | C6 (O p 55% and N p 30%) | 0.0000, 0.0000, 0.0000 | 0.0000 | 0.0000 | 0.0000 | forbidden |
| 3.711 | 1 | V2 (O p 54% and Mn d 43%) | C4 (O p 52% and N p 42%) | 0.0000, 0.0000, 0.0000 | 0.0000 | 0.0000 | 0.0000 | forbidden |
| 3.746 | 1 | V2 (O p 54% and Mn d 43%) | C5 (O p 52% and N p 44%) | 0.0128, 0.0000, 0.0126 | 0.0126 | 0.0000 | 0.0124 | weak |
| 3.812 | 1 | V1 (Mn d 49% and O p 47%) | C7 (O p 51%, N p 22% and Sn s 17%) | 0.0000, 0.0000, 0.0000 | 0.0000 | 0.0000 | 0.0000 | forbidden |

At (-0.25, 0, 0.25):

| ΔE (eV) | Spin | From | To | r² along x, y, z (Å²) | f along x | f along y | f along z | Kind |
| --- | --- | --- | --- | --- | --- | --- | --- | --- |
| 3.042 | 1 | V1 (Mn d 52% and O p 44%) | C1 (O p 48% and N p 33%) | 0.0145, 0.1399, 0.0303 | 0.0116 | 0.1117 | 0.0242 | allowed |
| 3.202 | 1 | V2 (O p 51% and Mn d 46%) | C1 (O p 48% and N p 33%) | 0.0182, 0.0055, 0.0544 | 0.0153 | 0.0046 | 0.0457 | weak |
| 3.320 | 1 | V1 (Mn d 52% and O p 44%) | C2 (O p 50% and N p 44%) | 0.0044, 0.0024, 0.0176 | 0.0039 | 0.0021 | 0.0153 | weak |
| 3.395 | 1 | V1 (Mn d 52% and O p 44%) | C3 (O p 53% and N p 39%) | 0.0008, 0.0099, 0.0083 | 0.0007 | 0.0089 | 0.0074 | weak |
| 3.480 | 1 | V2 (O p 51% and Mn d 46%) | C2 (O p 50% and N p 44%) | 0.0128, 0.0006, 0.0000 | 0.0117 | 0.0005 | 0.0000 | weak |
| 3.494 | 1 | V1 (Mn d 52% and O p 44%) | C4 (O p 51% and N p 44%) | 0.0078, 0.0244, 0.0073 | 0.0072 | 0.0224 | 0.0066 | weak |
| 3.555 | 1 | V2 (O p 51% and Mn d 46%) | C3 (O p 53% and N p 39%) | 0.0232, 0.0027, 0.0094 | 0.0216 | 0.0025 | 0.0088 | weak |
| 3.593 | 1 | V1 (Mn d 52% and O p 44%) | C5 (O p 52% and N p 40%) | 0.0026, 0.0000, 0.0001 | 0.0024 | 0.0000 | 0.0001 | weak |
| 3.643 | 1 | V1 (Mn d 52% and O p 44%) | C6 (O p 54% and N p 40%) | 0.0001, 0.0010, 0.0002 | 0.0001 | 0.0009 | 0.0002 | forbidden |
| 3.654 | 1 | V2 (O p 51% and Mn d 46%) | C4 (O p 51% and N p 44%) | 0.0250, 0.0294, 0.0003 | 0.0240 | 0.0282 | 0.0003 | weak |
| 3.753 | 1 | V2 (O p 51% and Mn d 46%) | C5 (O p 52% and N p 40%) | 0.0001, 0.0002, 0.0012 | 0.0001 | 0.0002 | 0.0011 | weak |
| 3.802 | 1 | V2 (O p 51% and Mn d 46%) | C6 (O p 54% and N p 40%) | 0.0109, 0.0067, 0.0001 | 0.0109 | 0.0067 | 0.0001 | weak |

At Γ:

| ΔE (eV) | Spin | From | To | r² along x, y, z (Å²) | f along x | f along y | f along z | Kind |
| --- | --- | --- | --- | --- | --- | --- | --- | --- |
| 3.205 | 1 | V1 (Mn d 50% and O p 46%) | C1 (O p 47%, N p 29% and Sn s 13%) | 0.0000, 0.0000, 0.0000 | 0.0000 | 0.0000 | 0.0000 | forbidden |
| 3.250 | 1 | V1 (Mn d 50% and O p 46%) | C2 (O p 52% and N p 42%) | 0.0026, 0.0013, 0.0049 | 0.0022 | 0.0011 | 0.0042 | weak |
| 3.393 | 1 | V2 (Mn d 48% and O p 47%) | C1 (O p 47%, N p 29% and Sn s 13%) | 0.0000, 0.0000, 0.0000 | 0.0000 | 0.0000 | 0.0000 | forbidden |
| 3.426 | 1 | V1 (Mn d 50% and O p 46%) | C3 (O p 57% and N p 39%) | 0.0038, 0.0467, 0.0002 | 0.0034 | 0.0420 | 0.0002 | weak |
| 3.438 | 1 | V2 (Mn d 48% and O p 47%) | C2 (O p 52% and N p 42%) | 0.0507, 0.0044, 0.0001 | 0.0457 | 0.0040 | 0.0001 | weak |
| 3.493 | 1 | V1 (Mn d 50% and O p 46%) | C4 (O p 46%, N p 26% and Sn s 15%) | 0.0000, 0.0000, 0.0000 | 0.0000 | 0.0000 | 0.0000 | forbidden |
| 3.554 | 1 | V1 (Mn d 50% and O p 46%) | C5 (O p 50% and N p 43%) | 0.0000, 0.0000, 0.0000 | 0.0000 | 0.0000 | 0.0000 | forbidden |
| 3.613 | 1 | V2 (Mn d 48% and O p 47%) | C3 (O p 57% and N p 39%) | 0.0131, 0.0048, 0.0261 | 0.0125 | 0.0046 | 0.0247 | weak |
| 3.619 | 1 | V1 (Mn d 50% and O p 46%) | C6 (O p 53% and N p 42%) | 0.0001, 0.0180, 0.0181 | 0.0001 | 0.0170 | 0.0172 | weak |
| 3.681 | 1 | V2 (Mn d 48% and O p 47%) | C4 (O p 46%, N p 26% and Sn s 15%) | 0.0000, 0.0000, 0.0000 | 0.0000 | 0.0000 | 0.0000 | forbidden |
| 3.742 | 1 | V2 (Mn d 48% and O p 47%) | C5 (O p 50% and N p 43%) | 0.0000, 0.0000, 0.0000 | 0.0000 | 0.0000 | 0.0000 | forbidden |
| 3.806 | 1 | V2 (Mn d 48% and O p 47%) | C6 (O p 53% and N p 42%) | 0.0217, 0.0804, 0.0055 | 0.0217 | 0.0804 | 0.0055 | allowed |

The lowest transition, at (-0.333, 0.25, 0.333), goes from Mn d 49% and O p 47% to O p 48% and N p 34%. It is allowed, with f = 0.054 along y.

#### The spectrum

These are rows of VASP's imaginary part, every 0.1 eV and then every 0.5, on the 3×4×3 mesh, from just under the gap, before any shift.

```
  frequency dependent IMAGINARY DIELECTRIC FUNCTION (independent particle, no local field effects) density-density
     E(ev)      X         Y         Z        XY        YZ        ZX
    2.700000    0.000000    0.000000    0.000000    0.000000    0.000000    0.000000
    2.800000    0.000000    0.000000    0.000000    0.000000    0.000000    0.000000
    2.900000    0.000000    0.000000    0.000000    0.000000    0.000000    0.000000
    3.000000    0.072484    0.384790    0.056549   -0.156170    0.088005   -0.020542
    3.100000    0.103033    0.715187    0.202612   -0.234074    0.249433   -0.035566
    3.200000    0.067120    0.246635    0.227387   -0.056714    0.070735   -0.053478
    3.300000    0.213168    0.515929    0.306625    0.017395    0.102209   -0.042450
    3.400000    0.131168    0.234283    0.117496    0.044694    0.024083    0.006843
    3.500000    0.203102    0.222549    0.284604    0.066893    0.165374   -0.021856
    3.600000    0.302296    0.280785    0.233564    0.082840    0.125869   -0.057760
    3.700000    0.158007    0.248799    0.104488    0.102221    0.088405   -0.035904
    3.800000    0.144362    0.156973    0.029008    0.112370    0.033488    0.043933
    3.900000    0.106488    0.849102    0.293291   -0.023059    0.437127   -0.066243
    4.000000    0.105873    0.182996    0.158982    0.046307    0.054027   -0.027006
    4.100000    0.238421    0.452132    0.252735    0.198173    0.040903   -0.073677
    4.200000    0.195966    0.395545    0.346612    0.111549    0.002385   -0.046826
    4.300000    0.363326    0.707702    0.334322    0.201490    0.126272    0.004817
    4.400000    0.507963    0.743009    0.474923    0.205848   -0.102649   -0.037465
    4.500000    0.610829    0.843317    0.796091    0.232035   -0.139589    0.084980
    4.600000    0.739581    1.417163    0.870018    0.400080   -0.294017    0.019488
    4.700000    1.061943    1.937533    1.493729    0.504433   -0.325746    0.092896
    4.800000    1.108581    1.858809    1.295809    0.561603   -0.275402    0.249115
    4.900000    1.416355    1.559848    1.115989    0.600549   -0.274766    0.188561
    5.000000    1.419632    1.954292    1.726913    0.658809   -0.461238   -0.018131
    5.100000    2.295390    3.490962    3.607820    1.374629   -1.667737   -0.006080
    5.200000    3.148732    3.594327    3.604798    1.374312   -1.172636    0.123358
    5.300000    2.865034    3.784034    3.297062    1.027869   -0.778191    0.674430
    5.400000    3.830666    4.985946    2.660278    1.693534   -0.545227    0.366442
    5.500000    4.527051    5.465620    3.296809    2.449598   -0.450226   -0.163758
    5.600000    8.511181    8.224685    5.739670    4.798965   -1.330821   -1.821337
    5.700000    7.282533    7.306722    5.490311    3.805598   -0.519929   -1.285309
    5.800000    6.592408    5.144788    4.576546    2.966038   -0.540253   -1.030144
    5.900000    6.262323    4.781225    5.224643    2.602678   -0.176429   -0.043061
    6.000000    5.872728    5.240653    4.627333    2.507212   -0.756562   -0.519342
    6.100000    4.289948    3.114788    4.161862    1.194387   -0.429296    0.174469
    6.200000    3.080919    2.720907    4.008245    0.798437    0.470811    0.459759
    6.300000    2.420586    2.800197    3.457490    0.857568    0.477403    0.741063
    6.400000    1.827974    2.888731    2.592751    0.456884   -0.016809    0.289810
    6.500000    1.595115    3.276157    2.202462    0.784029   -0.615422    0.111979
    6.600000    1.865042    2.929190    1.623377    0.852302   -0.426445   -0.043694
    6.700000    1.462572    2.292152    1.891458    0.606457   -0.023234   -0.084972
    6.800000    1.147784    1.643944    0.814191    0.472206   -0.249425   -0.015810
    6.900000    0.890197    1.258842    0.811643    0.446981   -0.146719    0.090139
    7.000000    0.566244    1.283668    0.577245    0.440583   -0.140096    0.046797
    7.100000    0.394545    0.856383    0.384200    0.233041   -0.153384    0.043928
    7.200000    0.554026    0.976957    0.440554    0.212994   -0.177075    0.183795
    7.300000    0.399765    0.506078    0.253644    0.138266   -0.085149    0.158099
    7.400000    0.568284    0.751648    0.550613    0.009589   -0.011387    0.283149
    7.500000    0.891464    1.456220    0.918906    0.442638    0.322756    0.148952
    7.600000    0.713432    1.157306    0.886291    0.229098    0.269153    0.018690
    7.700000    1.010101    1.538388    0.778330    0.354781   -0.038547    0.148785
    7.800000    0.520378    0.723794    0.542242   -0.072394   -0.055489    0.062275
    7.900000    0.585704    1.099800    0.533959   -0.121274   -0.055432   -0.100199
    8.000000    0.525035    0.929311    0.778504   -0.108576   -0.105751   -0.051221
    8.100000    0.847534    1.470572    1.103111   -0.742488   -0.501719    0.388907
    8.200000    0.702818    1.120161    0.661258   -0.583789   -0.366274    0.199339
    8.300000    0.413106    0.490028    0.967074   -0.049655    0.088234   -0.327854
    8.400000    0.395393    0.393554    1.486728   -0.058767    0.129839   -0.392595
    8.500000    0.252942    0.399116    0.657171    0.036890    0.135425   -0.111799
    8.600000    0.280786    0.459091    0.435212   -0.017784    0.167611   -0.097064
    8.700000    0.437019    0.796552    0.720587   -0.116759    0.124042   -0.126728
    8.800000    0.494989    0.560747    0.837136   -0.056018    0.209136   -0.111464
    8.900000    0.434976    0.445928    1.057836   -0.137584    0.161364   -0.014867
    9.000000    0.557441    0.672946    1.010356   -0.089372    0.027166   -0.055682
    9.100000    0.659662    0.620433    1.095826   -0.047885   -0.003558    0.033634
    9.200000    0.920026    0.761700    1.309874    0.074913   -0.044405    0.147455
    9.300000    0.708437    0.762815    1.140124    0.061454   -0.080362    0.037520
    9.400000    0.813896    0.881073    1.127613    0.034010   -0.010433    0.164528
    9.500000    1.119692    1.169284    1.213735    0.051374    0.101650    0.175815
    9.600000    0.962449    1.205381    1.125261   -0.015041    0.144125   -0.033829
    9.700000    1.009490    1.243232    1.052791    0.078244    0.109018   -0.001695
    9.800000    1.091033    1.149509    0.967783    0.082654    0.138853    0.037748
    9.900000    1.141880    1.171123    1.067294    0.144777    0.110990    0.118216
   10.000000    1.336550    1.130352    1.051825    0.402887    0.043082    0.174253
   10.100000    1.584550    1.228325    1.154271    0.480321   -0.069915    0.162921
   10.200000    1.509854    1.200958    1.268076    0.484341   -0.150727    0.181681
   10.300000    1.845340    1.504422    1.399363    0.612078   -0.289565    0.156353
   10.400000    1.739866    1.345116    1.199612    0.627011   -0.074954    0.249400
   10.500000    1.550146    1.365767    1.054620    0.532357   -0.090556    0.206632
   10.600000    1.566296    1.306530    1.182400    0.397017   -0.080444    0.152093
   10.700000    1.671409    1.277500    1.267560    0.392873   -0.044439    0.229338
   10.800000    1.474892    1.260906    1.262273    0.350331    0.002417    0.143844
   10.900000    1.348599    1.426935    1.153832    0.394693   -0.047383    0.088294
   11.000000    1.356890    1.652914    1.068459    0.383039    0.016259    0.118894
   11.100000    1.229103    1.514754    1.040456    0.169228   -0.056054    0.111500
   11.200000    1.339021    1.600759    1.008588    0.201103   -0.110219    0.114912
   11.300000    1.166344    1.276044    0.919643    0.151606   -0.114436    0.108370
   11.400000    1.094263    1.245577    0.951669    0.105247   -0.099218    0.089468
   11.500000    0.944229    1.118243    1.004001    0.027542   -0.069957   -0.000061
   11.600000    0.979121    1.115910    1.073864    0.028093   -0.061907   -0.026977
   11.700000    0.914425    0.971167    0.995958   -0.008309   -0.024551   -0.006120
   11.800000    1.000502    1.014245    0.994564    0.017766    0.021297    0.027797
   11.900000    1.109482    1.138372    1.044742    0.108184    0.024126   -0.029137
   12.000000    1.088040    1.009166    1.024025    0.055121    0.005563    0.028311
   12.100000    1.084849    1.033767    1.113179    0.007928   -0.003359   -0.006848
   12.200000    1.041666    0.948361    0.969419    0.025998    0.083083   -0.072488
   12.300000    1.039652    1.033289    1.142316    0.025451   -0.004866    0.032403
   12.400000    0.986539    1.008376    1.201100   -0.011741    0.057839   -0.006322
   12.500000    1.105967    1.165767    1.220390    0.020693   -0.036043    0.033962
   12.600000    1.067647    1.080085    1.003082    0.132466   -0.135989   -0.020093
   12.700000    1.099737    1.191037    1.003264    0.194175   -0.148942   -0.018864
   12.800000    1.120388    1.281891    0.941155    0.315894   -0.197101   -0.055424
   12.900000    1.344833    1.464850    0.901896    0.443528   -0.143425   -0.072176
   13.000000    1.389982    1.232276    0.866512    0.393868   -0.058033    0.046120
   13.500000    1.035569    1.330651    0.950491    0.281977   -0.272351    0.063631
   14.000000    1.368346    1.513965    1.276807   -0.016447    0.028293   -0.271266
   14.500000    1.511505    1.679505    1.658532   -0.305756    0.171170   -0.230518
   15.000000    1.899715    2.294544    2.540341   -0.293773    0.137311   -0.095350
   15.500000    1.760253    2.006756    1.863357    0.009279   -0.060592    0.030817
   16.000000    1.885441    1.972779    1.780995    0.228902   -0.102794    0.078287
   16.500000    2.149924    1.951897    1.889749    0.522341    0.002308    0.222612
   17.000000    2.179392    1.799384    1.925497    0.299015   -0.027810    0.149076
   17.500000    2.168049    1.908420    1.748497    0.450506    0.111741   -0.108253
   18.000000    1.941353    1.793475    1.983293    0.234715    0.077462   -0.110252
   18.500000    1.776634    1.552857    2.031096    0.101165   -0.035799   -0.095939
   19.000000    1.864261    1.702889    1.736726    0.260183    0.041146   -0.033943
   19.500000    1.563711    1.734486    1.476475    0.119836    0.035458   -0.024130
   20.000000    1.377878    1.503903    1.419189    0.019552   -0.014238    0.066126
   20.500000    1.254286    1.441679    1.266066    0.136038    0.025362   -0.033445
   21.000000    1.122251    1.276626    1.249238    0.070863   -0.062659   -0.040878
   21.500000    1.037781    1.116206    1.098505    0.090278   -0.105713   -0.022470
   22.000000    1.056189    1.092284    0.974553    0.023231   -0.037872    0.020408
   22.500000    0.971583    0.983225    0.870514   -0.000073   -0.084573    0.045503
   23.000000    0.876796    0.799008    0.862213   -0.010488   -0.020958    0.079777
   23.500000    0.792290    0.774307    0.841162    0.013538   -0.006317    0.075850
```

Every transition under 30 eV was moved up by the 1.213 eV that brings the gap to HSE06's, with its dipole kept, and ε₁ was found again. That takes the mean static permittivity from 3.03 to 2.77, with principal values from 2.40 to 3.24.

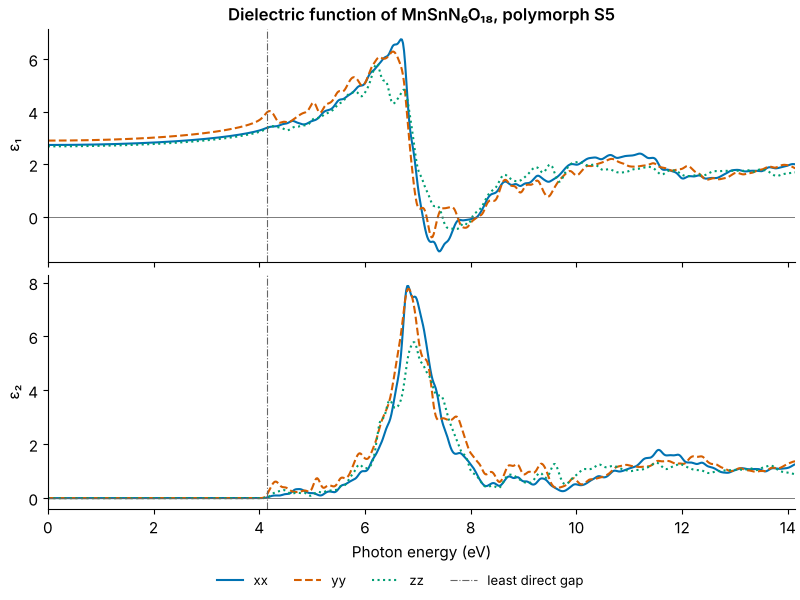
The real (top) and imaginary (bottom) diagonal parts of the dielectric tensor from independent transitions in r²SCAN+rVV10+U, moved up by 1.21 eV to HSE06's gap, smoothed by 0.05 eV.

The table gives the tensor that results, in the axes above, each value as a mean over 0.02 eV. The complex index is n + ik = √ε, the absorption coefficient is α = 4πk/λ, and the reflectance face on is |(√ε − 1)/(√ε + 1)|². In the table n, k and α are those of the mean of the tensor's diagonal, and R is the mean over its three principal polarisations.

| Energy (eV) | ε₁ xx | ε₁ yy | ε₁ zz | ε₁ xy | ε₁ xz | ε₁ yz | ε₂ xx | ε₂ yy | ε₂ zz | ε₂ xy | ε₂ xz | ε₂ yz | n | k | α (1/µm) | R (%) |
| --- | --- | --- | --- | --- | --- | --- | --- | --- | --- | --- | --- | --- | --- | --- | --- | --- |
| 0.0 | 2.73 | 2.90 | 2.68 | 0.40 | -0.01 | -0.09 | 0.00 | 0.00 | 0.00 | 0.00 | 0.00 | 0.00 | 1.665 | 0.000 | 0.00 | 6.2 |
| 0.5 | 2.74 | 2.91 | 2.69 | 0.40 | -0.01 | -0.09 | 0.00 | 0.00 | 0.00 | 0.00 | 0.00 | 0.00 | 1.667 | 0.000 | 0.00 | 6.2 |
| 1.0 | 2.76 | 2.93 | 2.70 | 0.41 | -0.01 | -0.09 | 0.00 | 0.00 | 0.00 | 0.00 | 0.00 | 0.00 | 1.672 | 0.000 | 0.00 | 6.3 |
| 1.5 | 2.78 | 2.96 | 2.73 | 0.42 | -0.01 | -0.09 | 0.00 | 0.00 | 0.00 | 0.00 | 0.00 | 0.00 | 1.681 | 0.000 | 0.00 | 6.4 |
| 2.0 | 2.83 | 3.01 | 2.77 | 0.43 | -0.01 | -0.09 | 0.00 | 0.00 | 0.00 | 0.00 | 0.00 | 0.00 | 1.694 | 0.000 | 0.00 | 6.6 |
| 2.5 | 2.89 | 3.09 | 2.83 | 0.45 | -0.01 | -0.10 | 0.00 | 0.00 | 0.00 | 0.00 | 0.00 | 0.00 | 1.713 | 0.000 | 0.00 | 6.9 |
| 3.0 | 2.97 | 3.19 | 2.91 | 0.48 | -0.01 | -0.10 | 0.00 | 0.00 | 0.00 | 0.00 | 0.00 | 0.00 | 1.739 | 0.000 | 0.00 | 7.3 |
| 3.2 | 3.01 | 3.25 | 2.95 | 0.50 | -0.01 | -0.10 | 0.00 | 0.00 | 0.00 | 0.00 | 0.00 | 0.00 | 1.753 | 0.000 | 0.00 | 7.4 |
| 3.3 | 3.04 | 3.28 | 2.98 | 0.50 | -0.01 | -0.10 | 0.00 | 0.00 | 0.00 | 0.00 | 0.00 | 0.00 | 1.760 | 0.000 | 0.00 | 7.5 |
| 3.4 | 3.06 | 3.32 | 3.00 | 0.51 | -0.01 | -0.10 | 0.00 | 0.00 | 0.00 | 0.00 | 0.00 | 0.00 | 1.768 | 0.000 | 0.00 | 7.7 |
| 3.5 | 3.09 | 3.35 | 3.03 | 0.52 | -0.02 | -0.10 | 0.00 | 0.00 | 0.00 | 0.00 | 0.00 | 0.00 | 1.777 | 0.000 | 0.00 | 7.8 |
| 3.6 | 3.12 | 3.40 | 3.06 | 0.53 | -0.02 | -0.10 | 0.00 | 0.00 | 0.00 | 0.00 | 0.00 | 0.00 | 1.787 | 0.000 | 0.00 | 7.9 |
| 3.7 | 3.15 | 3.45 | 3.09 | 0.54 | -0.02 | -0.10 | 0.00 | 0.00 | 0.00 | 0.00 | 0.00 | 0.00 | 1.797 | 0.000 | 0.00 | 8.1 |
| 3.8 | 3.19 | 3.50 | 3.13 | 0.55 | -0.02 | -0.09 | 0.00 | 0.00 | 0.00 | 0.00 | 0.00 | 0.00 | 1.810 | 0.000 | 0.00 | 8.3 |
| 3.9 | 3.23 | 3.58 | 3.18 | 0.55 | -0.02 | -0.09 | 0.00 | 0.00 | 0.00 | 0.00 | 0.00 | 0.00 | 1.824 | 0.000 | 0.00 | 8.5 |
| 4.0 | 3.28 | 3.67 | 3.23 | 0.55 | -0.03 | -0.08 | 0.00 | 0.00 | 0.00 | 0.00 | 0.00 | 0.00 | 1.842 | 0.000 | 0.00 | 8.7 |
| 4.1 | 3.35 | 3.84 | 3.31 | 0.53 | -0.04 | -0.05 | 0.00 | 0.00 | 0.00 | 0.00 | 0.00 | 0.00 | 1.870 | 0.000 | 0.00 | 9.1 |
| 4.2 | 3.43 | 4.06 | 3.44 | 0.51 | -0.04 | 0.02 | 0.07 | 0.35 | 0.05 | -0.14 | -0.02 | 0.08 | 1.910 | 0.040 | 1.72 | 9.7 |
| 4.3 | 3.43 | 3.81 | 3.42 | 0.67 | -0.06 | -0.09 | 0.10 | 0.70 | 0.21 | -0.23 | -0.03 | 0.24 | 1.887 | 0.089 | 3.87 | 9.5 |
| 4.4 | 3.49 | 3.48 | 3.38 | 0.87 | -0.01 | -0.28 | 0.08 | 0.37 | 0.24 | -0.10 | -0.06 | 0.11 | 1.858 | 0.061 | 2.73 | 9.0 |
| 4.5 | 3.54 | 3.61 | 3.24 | 0.86 | -0.01 | -0.19 | 0.19 | 0.45 | 0.33 | 0.01 | -0.04 | 0.09 | 1.863 | 0.087 | 3.95 | 9.1 |
| 4.6 | 3.68 | 3.62 | 3.33 | 0.83 | -0.05 | -0.19 | 0.12 | 0.24 | 0.14 | 0.04 | 0.01 | 0.03 | 1.883 | 0.044 | 2.05 | 9.3 |
| 4.7 | 3.46 | 3.76 | 3.43 | 0.84 | 0.03 | -0.16 | 0.46 | 0.29 | 0.30 | 0.07 | -0.11 | 0.16 | 1.887 | 0.093 | 4.44 | 9.4 |
| 4.8 | 3.41 | 3.88 | 3.48 | 0.76 | 0.02 | -0.16 | 0.44 | 0.35 | 0.25 | 0.15 | -0.07 | 0.14 | 1.897 | 0.091 | 4.41 | 9.6 |
| 4.9 | 3.44 | 3.83 | 3.36 | 0.76 | 0.03 | -0.32 | 0.28 | 0.36 | 0.21 | 0.16 | -0.06 | 0.13 | 1.884 | 0.075 | 3.71 | 9.3 |
| 5.0 | 3.63 | 4.32 | 3.67 | 0.81 | -0.01 | -0.12 | 0.28 | 0.24 | 0.07 | 0.19 | 0.06 | 0.04 | 1.968 | 0.050 | 2.53 | 10.6 |
| 5.1 | 3.70 | 3.94 | 3.74 | 0.72 | -0.06 | -0.34 | 0.14 | 0.95 | 0.31 | 0.04 | -0.05 | 0.46 | 1.951 | 0.119 | 6.14 | 10.6 |
| 5.2 | 3.99 | 4.08 | 3.89 | 1.04 | -0.03 | -0.55 | 0.07 | 0.13 | 0.11 | 0.03 | -0.02 | 0.04 | 1.996 | 0.025 | 1.34 | 10.9 |
| 5.3 | 4.05 | 4.29 | 3.92 | 1.02 | 0.02 | -0.48 | 0.24 | 0.46 | 0.29 | 0.19 | -0.09 | 0.04 | 2.024 | 0.082 | 4.42 | 11.3 |
| 5.4 | 4.14 | 4.42 | 4.08 | 0.92 | 0.07 | -0.40 | 0.20 | 0.40 | 0.32 | 0.13 | -0.06 | -0.02 | 2.054 | 0.074 | 4.07 | 11.8 |
| 5.5 | 4.54 | 4.93 | 4.41 | 1.14 | 0.00 | -0.48 | 0.29 | 0.60 | 0.28 | 0.16 | 0.00 | 0.10 | 2.152 | 0.091 | 5.05 | 13.2 |
| 5.6 | 4.44 | 4.69 | 4.36 | 1.11 | 0.06 | -0.60 | 0.45 | 0.66 | 0.37 | 0.20 | -0.05 | -0.08 | 2.123 | 0.116 | 6.57 | 12.8 |
| 5.7 | 4.59 | 5.09 | 4.68 | 1.29 | 0.07 | -0.62 | 0.67 | 0.90 | 0.80 | 0.22 | 0.03 | -0.11 | 2.195 | 0.181 | 10.44 | 14.0 |
| 5.8 | 4.73 | 5.26 | 4.71 | 1.30 | 0.03 | -0.65 | 0.74 | 1.44 | 0.94 | 0.40 | -0.02 | -0.24 | 2.226 | 0.234 | 13.74 | 14.6 |
| 5.9 | 5.07 | 5.08 | 4.54 | 1.48 | 0.12 | -0.49 | 0.99 | 1.88 | 1.46 | 0.47 | 0.00 | -0.28 | 2.237 | 0.322 | 19.28 | 15.1 |
| 6.0 | 5.04 | 5.18 | 4.85 | 1.27 | 0.13 | -0.67 | 1.04 | 1.56 | 1.12 | 0.59 | 0.16 | -0.19 | 2.258 | 0.275 | 16.72 | 15.2 |
| 6.1 | 5.65 | 5.67 | 5.17 | 1.51 | 0.09 | -0.71 | 1.26 | 1.51 | 1.08 | 0.59 | 0.13 | -0.27 | 2.360 | 0.272 | 16.82 | 16.5 |
| 6.2 | 5.60 | 5.88 | 5.95 | 1.84 | -0.21 | -0.99 | 1.42 | 1.95 | 1.51 | 0.64 | 0.03 | -0.44 | 2.433 | 0.334 | 21.02 | 17.6 |
| 6.3 | 5.89 | 6.22 | 5.15 | 1.75 | -0.08 | -0.76 | 2.07 | 2.99 | 3.53 | 1.25 | 0.00 | -1.61 | 2.468 | 0.580 | 37.03 | 19.7 |
| 6.4 | 6.12 | 6.00 | 5.57 | 1.67 | 0.10 | -0.41 | 2.99 | 3.47 | 3.34 | 1.18 | 0.39 | -1.24 | 2.514 | 0.650 | 42.14 | 20.8 |
| 6.5 | 6.40 | 6.31 | 3.84 | 1.90 | -0.03 | 0.61 | 2.86 | 3.79 | 3.74 | 0.85 | 0.67 | -1.13 | 2.453 | 0.706 | 46.52 | 21.4 |
| 6.6 | 6.31 | 6.20 | 4.26 | 2.28 | -0.50 | 0.72 | 3.85 | 4.60 | 2.93 | 1.57 | 0.33 | -0.73 | 2.484 | 0.764 | 51.09 | 21.5 |
| 6.7 | 6.85 | 5.63 | 4.80 | 2.17 | -0.80 | 0.35 | 5.07 | 5.91 | 3.31 | 2.92 | -0.39 | -0.61 | 2.572 | 0.925 | 62.81 | 23.1 |
| 6.8 | 4.38 | 3.87 | 5.04 | 1.06 | -1.22 | 0.65 | 7.92 | 7.57 | 4.92 | 4.38 | -1.24 | -1.20 | 2.504 | 1.358 | 93.58 | 27.3 |
| 6.9 | 3.05 | 1.61 | 3.32 | -0.04 | -0.45 | 0.25 | 6.92 | 7.30 | 5.55 | 3.67 | -1.19 | -0.31 | 2.210 | 1.491 | 104.27 | 27.6 |
| 7.0 | 0.71 | -0.06 | 1.33 | -1.19 | 0.89 | 0.23 | 7.13 | 5.60 | 4.93 | 3.22 | -1.15 | -0.48 | 1.815 | 1.622 | 115.09 | 28.7 |
| 7.1 | 0.10 | 0.50 | 1.42 | -1.51 | 0.98 | 0.41 | 6.39 | 4.76 | 5.29 | 2.50 | -0.20 | -0.15 | 1.761 | 1.557 | 112.04 | 28.6 |
| 7.2 | -0.69 | -0.21 | 1.15 | -1.54 | 0.69 | 0.22 | 5.35 | 5.20 | 4.41 | 2.28 | -0.36 | -0.63 | 1.592 | 1.566 | 114.30 | 28.7 |
| 7.3 | -0.58 | -0.70 | 0.41 | -1.83 | 0.94 | 0.44 | 3.89 | 2.98 | 3.93 | 1.04 | 0.24 | -0.22 | 1.290 | 1.397 | 103.33 | 28.4 |
| 7.4 | -1.64 | 0.23 | 0.60 | -1.45 | 0.56 | 0.50 | 3.37 | 2.72 | 3.83 | 0.84 | 0.38 | 0.31 | 1.235 | 1.339 | 100.43 | 28.1 |
| 7.5 | -0.91 | 0.20 | -0.42 | -1.40 | 0.10 | 0.00 | 2.43 | 2.92 | 3.63 | 0.93 | 0.79 | 0.41 | 1.148 | 1.303 | 99.06 | 27.0 |
| 7.6 | -0.83 | 0.39 | -0.39 | -0.98 | -0.15 | -0.37 | 1.84 | 2.93 | 2.67 | 0.45 | 0.33 | 0.09 | 1.053 | 1.177 | 90.68 | 25.6 |
| 7.7 | -0.23 | 0.49 | -0.44 | -0.67 | -0.31 | -0.13 | 1.60 | 3.10 | 2.32 | 0.66 | 0.26 | -0.62 | 1.067 | 1.096 | 85.52 | 22.1 |
| 7.8 | -0.04 | -0.36 | -0.56 | -0.85 | -0.12 | 0.34 | 1.79 | 2.92 | 1.77 | 0.82 | -0.03 | -0.49 | 0.965 | 1.119 | 88.46 | 23.7 |
| 7.9 | -0.02 | -0.31 | -0.07 | -0.89 | 0.08 | 0.33 | 1.46 | 2.36 | 1.90 | 0.63 | -0.13 | -0.02 | 0.943 | 1.011 | 80.98 | 20.6 |
| 8.0 | -0.06 | -0.02 | -0.08 | -0.92 | 0.06 | 0.04 | 1.22 | 1.55 | 0.80 | 0.49 | 0.02 | -0.21 | 0.754 | 0.790 | 64.05 | 19.4 |
| 8.1 | -0.10 | -0.06 | 0.14 | -0.95 | 0.19 | 0.24 | 0.94 | 1.28 | 0.89 | 0.46 | 0.06 | -0.15 | 0.719 | 0.722 | 59.30 | 17.8 |
| 8.2 | 0.20 | 0.01 | 0.32 | -0.88 | 0.05 | 0.24 | 0.58 | 1.27 | 0.60 | 0.40 | 0.08 | -0.15 | 0.711 | 0.574 | 47.73 | 14.4 |
| 8.3 | 0.67 | 0.61 | 0.78 | -0.84 | 0.21 | 0.15 | 0.37 | 0.77 | 0.37 | 0.22 | 0.03 | -0.13 | 0.878 | 0.286 | 24.07 | 9.2 |
| 8.4 | 0.90 | 0.63 | 1.00 | -0.77 | 0.17 | 0.24 | 0.55 | 1.00 | 0.44 | 0.22 | 0.19 | -0.17 | 0.979 | 0.338 | 28.79 | 7.1 |
| 8.5 | 0.87 | 0.60 | 1.09 | -0.75 | -0.02 | 0.35 | 0.42 | 0.55 | 0.29 | 0.15 | 0.18 | -0.08 | 0.949 | 0.221 | 19.05 | 8.1 |
| 8.6 | 1.37 | 1.39 | 1.64 | -0.63 | 0.08 | 0.38 | 0.52 | 0.69 | 0.49 | 0.02 | 0.25 | -0.04 | 1.232 | 0.229 | 19.99 | 3.3 |
| 8.7 | 1.37 | 1.39 | 1.52 | -0.38 | -0.11 | 0.21 | 0.99 | 1.46 | 0.93 | 0.46 | 0.18 | 0.32 | 1.274 | 0.441 | 38.92 | 5.6 |
| 8.8 | 1.17 | 1.17 | 1.40 | -0.65 | -0.20 | 0.12 | 0.72 | 1.12 | 0.86 | 0.22 | 0.06 | 0.25 | 1.180 | 0.382 | 34.08 | 5.1 |
| 8.9 | 1.19 | 0.98 | 1.38 | -0.71 | -0.03 | -0.18 | 1.05 | 1.55 | 0.74 | 0.39 | 0.11 | 0.01 | 1.186 | 0.469 | 42.35 | 7.2 |
| 9.0 | 1.30 | 1.11 | 1.49 | -0.78 | -0.20 | -0.03 | 0.53 | 0.71 | 0.54 | -0.05 | 0.08 | -0.06 | 1.169 | 0.254 | 23.19 | 4.4 |
| 9.1 | 1.23 | 1.24 | 1.64 | -0.61 | -0.09 | 0.01 | 0.61 | 1.08 | 0.52 | -0.14 | -0.06 | -0.08 | 1.210 | 0.304 | 28.04 | 3.7 |
| 9.2 | 1.46 | 1.30 | 1.91 | -0.70 | 0.05 | 0.00 | 0.47 | 0.85 | 0.68 | -0.08 | -0.04 | -0.14 | 1.274 | 0.262 | 24.39 | 3.8 |
| 9.3 | 1.64 | 1.49 | 1.88 | -0.70 | 0.07 | -0.02 | 0.83 | 1.40 | 1.11 | -0.68 | 0.32 | -0.42 | 1.355 | 0.409 | 38.60 | 5.5 |
| 9.4 | 1.47 | 0.93 | 1.65 | -0.22 | -0.26 | 0.31 | 0.67 | 1.11 | 0.68 | -0.53 | 0.18 | -0.34 | 1.210 | 0.339 | 32.28 | 4.3 |
| 9.5 | 1.32 | 0.76 | 2.05 | 0.14 | -0.38 | 0.44 | 0.45 | 0.52 | 1.02 | -0.10 | -0.35 | 0.12 | 1.205 | 0.276 | 26.53 | 3.9 |
| 9.6 | 1.45 | 1.17 | 1.51 | -0.02 | 0.04 | 0.23 | 0.40 | 0.38 | 1.53 | -0.07 | -0.43 | 0.15 | 1.216 | 0.316 | 30.79 | 3.5 |
| 9.7 | 1.61 | 1.44 | 1.28 | -0.08 | 0.17 | 0.22 | 0.28 | 0.44 | 0.72 | 0.02 | -0.13 | 0.16 | 1.218 | 0.197 | 19.33 | 2.0 |
| 9.8 | 1.88 | 1.63 | 1.77 | -0.16 | 0.04 | 0.17 | 0.29 | 0.47 | 0.46 | -0.01 | -0.08 | 0.16 | 1.335 | 0.152 | 15.09 | 2.6 |
| 9.9 | 2.02 | 1.83 | 2.05 | -0.14 | 0.05 | 0.06 | 0.42 | 0.72 | 0.69 | -0.11 | -0.11 | 0.14 | 1.419 | 0.215 | 21.62 | 3.8 |
| 10.0 | 1.93 | 1.46 | 2.07 | -0.06 | 0.16 | 0.07 | 0.54 | 0.65 | 0.83 | -0.06 | -0.13 | 0.22 | 1.371 | 0.245 | 24.86 | 3.6 |
| 10.1 | 2.06 | 1.74 | 2.11 | -0.06 | 0.18 | -0.02 | 0.47 | 0.48 | 1.06 | -0.14 | -0.04 | 0.17 | 1.422 | 0.235 | 24.08 | 4.1 |
| 10.2 | 2.22 | 2.01 | 1.94 | 0.09 | 0.13 | -0.07 | 0.53 | 0.61 | 1.01 | -0.12 | -0.04 | 0.04 | 1.455 | 0.246 | 25.47 | 4.6 |
| 10.3 | 2.21 | 1.89 | 1.98 | 0.10 | 0.23 | -0.05 | 0.68 | 0.65 | 1.08 | -0.04 | 0.00 | 0.01 | 1.450 | 0.277 | 28.87 | 4.6 |
| 10.4 | 2.29 | 2.02 | 1.98 | 0.13 | 0.20 | -0.08 | 0.82 | 0.72 | 1.26 | 0.06 | 0.10 | 0.00 | 1.482 | 0.314 | 33.13 | 5.3 |
| 10.5 | 2.18 | 2.08 | 1.73 | 0.12 | 0.08 | 0.02 | 0.72 | 0.76 | 1.16 | 0.05 | 0.06 | -0.08 | 1.445 | 0.304 | 32.36 | 5.0 |
| 10.6 | 2.34 | 2.16 | 1.83 | 0.04 | 0.19 | 0.13 | 0.80 | 0.87 | 1.14 | 0.06 | 0.12 | -0.04 | 1.486 | 0.316 | 33.93 | 5.5 |
| 10.7 | 2.35 | 2.26 | 1.76 | 0.03 | -0.05 | 0.17 | 1.06 | 1.09 | 1.20 | 0.08 | 0.22 | 0.05 | 1.504 | 0.372 | 40.32 | 6.2 |
| 10.8 | 2.26 | 2.10 | 1.69 | 0.14 | -0.02 | 0.02 | 0.95 | 1.19 | 1.12 | -0.02 | -0.03 | 0.15 | 1.467 | 0.370 | 40.47 | 5.8 |
| 10.9 | 2.31 | 2.06 | 1.70 | 0.18 | 0.07 | 0.00 | 1.01 | 1.21 | 1.05 | 0.08 | 0.01 | 0.11 | 1.470 | 0.370 | 40.92 | 5.8 |
| 11.0 | 2.31 | 1.88 | 1.72 | 0.24 | 0.14 | -0.06 | 1.11 | 1.20 | 1.00 | 0.08 | 0.03 | 0.15 | 1.455 | 0.379 | 42.21 | 5.8 |
| 11.1 | 2.33 | 1.90 | 1.84 | 0.38 | 0.14 | -0.12 | 1.15 | 1.18 | 1.06 | 0.13 | 0.12 | 0.11 | 1.474 | 0.383 | 43.11 | 6.0 |
| 11.2 | 2.46 | 1.94 | 1.85 | 0.41 | 0.14 | -0.15 | 1.29 | 1.13 | 1.04 | 0.37 | 0.16 | 0.04 | 1.493 | 0.386 | 43.78 | 6.1 |
| 11.3 | 2.32 | 1.98 | 1.92 | 0.23 | 0.09 | -0.20 | 1.52 | 1.16 | 1.08 | 0.47 | 0.15 | -0.03 | 1.500 | 0.418 | 47.88 | 6.6 |
| 11.4 | 2.25 | 2.02 | 1.94 | 0.15 | 0.07 | -0.19 | 1.48 | 1.18 | 1.22 | 0.48 | 0.17 | -0.12 | 1.501 | 0.431 | 49.82 | 6.8 |
| 11.5 | 2.32 | 2.07 | 1.83 | 0.21 | 0.08 | -0.06 | 1.71 | 1.42 | 1.33 | 0.53 | 0.15 | -0.27 | 1.522 | 0.489 | 57.02 | 7.7 |
| 11.6 | 1.76 | 1.88 | 1.55 | -0.08 | -0.03 | 0.03 | 1.79 | 1.33 | 1.24 | 0.64 | 0.29 | -0.07 | 1.413 | 0.514 | 60.45 | 7.4 |
| 11.7 | 1.83 | 1.84 | 1.73 | -0.18 | -0.03 | -0.02 | 1.53 | 1.36 | 1.03 | 0.53 | 0.21 | -0.08 | 1.418 | 0.460 | 54.57 | 6.7 |
| 11.8 | 1.71 | 1.71 | 1.77 | -0.23 | -0.05 | 0.10 | 1.59 | 1.35 | 1.17 | 0.41 | 0.15 | -0.12 | 1.404 | 0.488 | 58.31 | 7.0 |
| 11.9 | 1.74 | 1.83 | 1.79 | -0.15 | -0.01 | 0.09 | 1.59 | 1.25 | 1.22 | 0.36 | 0.19 | -0.06 | 1.420 | 0.476 | 57.44 | 6.9 |
| 12.0 | 1.39 | 1.78 | 1.58 | -0.25 | -0.14 | 0.06 | 1.50 | 1.29 | 1.27 | 0.37 | 0.16 | -0.01 | 1.354 | 0.500 | 60.79 | 6.9 |
| 12.1 | 1.59 | 2.02 | 1.57 | -0.19 | -0.14 | -0.02 | 1.31 | 1.38 | 1.17 | 0.38 | 0.11 | -0.03 | 1.393 | 0.462 | 56.66 | 6.4 |
| 12.2 | 1.54 | 1.80 | 1.57 | -0.30 | -0.05 | 0.01 | 1.33 | 1.59 | 1.04 | 0.36 | 0.08 | 0.01 | 1.368 | 0.483 | 59.70 | 6.6 |
| 12.3 | 1.60 | 1.69 | 1.61 | -0.37 | -0.08 | -0.10 | 1.20 | 1.48 | 1.01 | 0.19 | 0.10 | -0.04 | 1.357 | 0.454 | 56.62 | 6.1 |
| 12.4 | 1.44 | 1.43 | 1.54 | -0.30 | -0.12 | -0.03 | 1.38 | 1.64 | 1.04 | 0.22 | 0.14 | -0.12 | 1.318 | 0.514 | 64.62 | 6.8 |
| 12.5 | 1.49 | 1.40 | 1.66 | -0.30 | -0.12 | -0.01 | 1.17 | 1.34 | 0.92 | 0.16 | 0.11 | -0.12 | 1.308 | 0.437 | 55.36 | 5.6 |
| 12.6 | 1.47 | 1.52 | 1.75 | -0.30 | -0.20 | 0.05 | 1.12 | 1.25 | 0.97 | 0.11 | 0.11 | -0.12 | 1.326 | 0.420 | 53.65 | 5.5 |
| 12.7 | 1.49 | 1.38 | 1.71 | -0.25 | -0.20 | 0.07 | 0.97 | 1.17 | 1.04 | 0.03 | 0.01 | -0.09 | 1.301 | 0.407 | 52.44 | 5.0 |
| 12.8 | 1.64 | 1.48 | 1.78 | -0.22 | -0.16 | 0.09 | 0.96 | 1.12 | 1.05 | 0.05 | -0.02 | -0.07 | 1.336 | 0.391 | 50.68 | 4.9 |
| 12.9 | 1.75 | 1.55 | 1.73 | -0.18 | -0.09 | 0.08 | 0.90 | 0.97 | 1.00 | 0.00 | -0.02 | -0.03 | 1.343 | 0.356 | 46.58 | 4.4 |
| 13.0 | 1.76 | 1.69 | 1.77 | -0.10 | -0.08 | 0.05 | 1.01 | 1.00 | 1.00 | 0.01 | 0.01 | 0.03 | 1.369 | 0.366 | 48.28 | 4.7 |
| 13.1 | 1.78 | 1.64 | 1.72 | -0.05 | -0.10 | 0.05 | 1.11 | 1.13 | 1.05 | 0.09 | -0.03 | 0.01 | 1.369 | 0.401 | 53.23 | 5.2 |
| 13.2 | 1.72 | 1.64 | 1.78 | -0.09 | -0.07 | 0.01 | 1.09 | 1.01 | 1.02 | 0.06 | 0.02 | 0.02 | 1.363 | 0.381 | 50.96 | 4.9 |
| 13.3 | 1.77 | 1.66 | 1.70 | -0.13 | -0.11 | 0.03 | 1.07 | 1.05 | 1.19 | 0.04 | -0.01 | -0.02 | 1.368 | 0.403 | 54.31 | 5.2 |
| 13.4 | 1.75 | 1.74 | 1.74 | -0.04 | -0.06 | 0.02 | 1.06 | 0.95 | 0.99 | 0.02 | -0.07 | 0.07 | 1.370 | 0.365 | 49.63 | 4.7 |
| 13.5 | 1.70 | 1.78 | 1.81 | -0.04 | -0.05 | -0.05 | 1.06 | 1.03 | 1.13 | 0.03 | 0.03 | 0.01 | 1.384 | 0.388 | 53.07 | 5.1 |
| 13.6 | 1.89 | 1.90 | 1.76 | 0.01 | -0.07 | -0.10 | 0.96 | 0.98 | 1.18 | 0.00 | 0.00 | 0.06 | 1.410 | 0.369 | 50.85 | 5.2 |
| 13.7 | 1.86 | 1.88 | 1.62 | 0.09 | -0.08 | -0.14 | 1.13 | 1.18 | 1.24 | 0.02 | 0.04 | -0.05 | 1.402 | 0.423 | 58.69 | 5.8 |
| 13.8 | 1.83 | 1.88 | 1.51 | 0.16 | -0.07 | -0.13 | 1.09 | 1.10 | 1.07 | 0.12 | -0.04 | -0.11 | 1.376 | 0.394 | 55.07 | 5.1 |
| 13.9 | 1.90 | 2.00 | 1.65 | 0.15 | -0.08 | -0.08 | 1.10 | 1.16 | 0.98 | 0.19 | -0.02 | -0.14 | 1.412 | 0.383 | 53.90 | 5.3 |
| 14.0 | 1.96 | 1.96 | 1.66 | 0.18 | -0.09 | -0.03 | 1.12 | 1.28 | 0.95 | 0.29 | -0.05 | -0.20 | 1.419 | 0.393 | 55.76 | 5.5 |
| 14.1 | 2.05 | 1.92 | 1.68 | 0.12 | -0.03 | 0.03 | 1.26 | 1.39 | 0.92 | 0.38 | -0.05 | -0.14 | 1.434 | 0.415 | 59.34 | 5.9 |
| 14.5 | 1.78 | 1.82 | 1.94 | -0.21 | -0.11 | 0.02 | 1.27 | 1.32 | 0.91 | 0.41 | 0.00 | -0.23 | 1.420 | 0.412 | 60.51 | 6.1 |
| 15.0 | 2.01 | 1.99 | 2.08 | -0.35 | -0.18 | 0.24 | 1.16 | 1.55 | 1.12 | 0.29 | -0.11 | -0.01 | 1.487 | 0.430 | 65.32 | 7.0 |
| 15.5 | 1.90 | 1.90 | 2.17 | -0.25 | -0.25 | 0.36 | 2.06 | 1.83 | 1.63 | -0.52 | 0.09 | -0.29 | 1.533 | 0.601 | 94.36 | 9.7 |
| 16.0 | 1.68 | 1.89 | 2.15 | -0.03 | -0.10 | 0.38 | 1.70 | 1.82 | 1.77 | -0.14 | -0.32 | 0.15 | 1.501 | 0.588 | 95.34 | 9.1 |
| 16.5 | 1.61 | 1.39 | 1.19 | 0.28 | 0.28 | -0.28 | 1.58 | 1.65 | 2.12 | -0.04 | -0.17 | 0.23 | 1.353 | 0.659 | 110.20 | 9.9 |
| 17.0 | 1.61 | 1.35 | 1.29 | 0.42 | 0.10 | -0.12 | 1.70 | 1.85 | 1.71 | 0.05 | 0.10 | -0.01 | 1.355 | 0.647 | 111.48 | 9.5 |
| 17.5 | 1.52 | 1.17 | 1.29 | 0.35 | 0.07 | 0.07 | 2.07 | 2.07 | 1.88 | 0.44 | -0.03 | -0.04 | 1.365 | 0.734 | 130.20 | 11.0 |
| 18.0 | 1.32 | 1.07 | 1.12 | 0.00 | 0.05 | -0.03 | 2.15 | 1.89 | 2.05 | 0.30 | 0.01 | 0.14 | 1.324 | 0.765 | 139.53 | 11.5 |
| 18.5 | 0.81 | 0.84 | 1.02 | -0.20 | -0.27 | 0.05 | 2.04 | 1.96 | 1.80 | 0.40 | 0.01 | 0.03 | 1.229 | 0.787 | 147.62 | 12.2 |
| 19.0 | 0.67 | 0.62 | 0.94 | -0.24 | 0.01 | -0.02 | 2.08 | 1.81 | 1.77 | 0.33 | -0.29 | 0.07 | 1.178 | 0.800 | 154.12 | 12.5 |
| 19.5 | 0.53 | 0.59 | 0.77 | -0.21 | 0.06 | -0.04 | 1.68 | 1.71 | 1.91 | 0.08 | -0.04 | -0.06 | 1.119 | 0.790 | 156.04 | 12.6 |
| 20.0 | 0.55 | 0.60 | 0.41 | -0.16 | 0.09 | -0.02 | 1.71 | 1.58 | 1.81 | 0.24 | 0.00 | 0.01 | 1.072 | 0.793 | 160.69 | 12.9 |
| 20.5 | 0.29 | 0.47 | 0.33 | -0.32 | 0.06 | -0.05 | 1.51 | 1.59 | 1.61 | 0.13 | 0.01 | 0.05 | 0.993 | 0.789 | 163.85 | 13.9 |
| 21.0 | 0.24 | 0.43 | 0.38 | -0.17 | 0.05 | -0.07 | 1.44 | 1.54 | 1.53 | -0.08 | 0.06 | -0.01 | 0.972 | 0.772 | 164.26 | 13.6 |
| 21.5 | 0.25 | 0.28 | 0.28 | -0.10 | -0.05 | 0.02 | 1.29 | 1.46 | 1.31 | 0.11 | -0.06 | 0.00 | 0.908 | 0.746 | 162.49 | 13.4 |
| 22.0 | 0.16 | 0.17 | 0.29 | -0.17 | 0.01 | -0.10 | 1.19 | 1.35 | 1.24 | 0.11 | -0.02 | -0.01 | 0.861 | 0.731 | 162.95 | 13.9 |
| 22.5 | 0.30 | 0.19 | 0.21 | -0.13 | 0.02 | -0.06 | 1.16 | 1.15 | 1.25 | 0.08 | -0.01 | -0.12 | 0.849 | 0.699 | 159.33 | 13.1 |
| 23.0 | 0.29 | 0.25 | 0.20 | -0.13 | 0.05 | 0.09 | 1.08 | 1.20 | 1.03 | 0.09 | 0.05 | -0.08 | 0.828 | 0.665 | 155.05 | 12.5 |
| 23.5 | 0.29 | 0.17 | 0.29 | -0.19 | 0.09 | 0.00 | 1.04 | 1.00 | 0.91 | 0.11 | 0.05 | -0.03 | 0.796 | 0.618 | 147.28 | 12.0 |
| 24.0 | 0.13 | 0.14 | 0.27 | -0.14 | 0.03 | 0.02 | 0.97 | 0.85 | 0.92 | 0.01 | 0.06 | -0.04 | 0.746 | 0.612 | 148.95 | 13.1 |
| 24.5 | 0.17 | 0.27 | 0.30 | -0.09 | 0.05 | 0.02 | 0.87 | 0.79 | 0.91 | -0.01 | 0.07 | 0.03 | 0.754 | 0.567 | 140.68 | 11.5 |
| 25.0 | 0.23 | 0.21 | 0.27 | -0.12 | -0.07 | 0.02 | 0.84 | 0.86 | 0.90 | 0.03 | 0.03 | -0.03 | 0.754 | 0.574 | 145.48 | 11.6 |

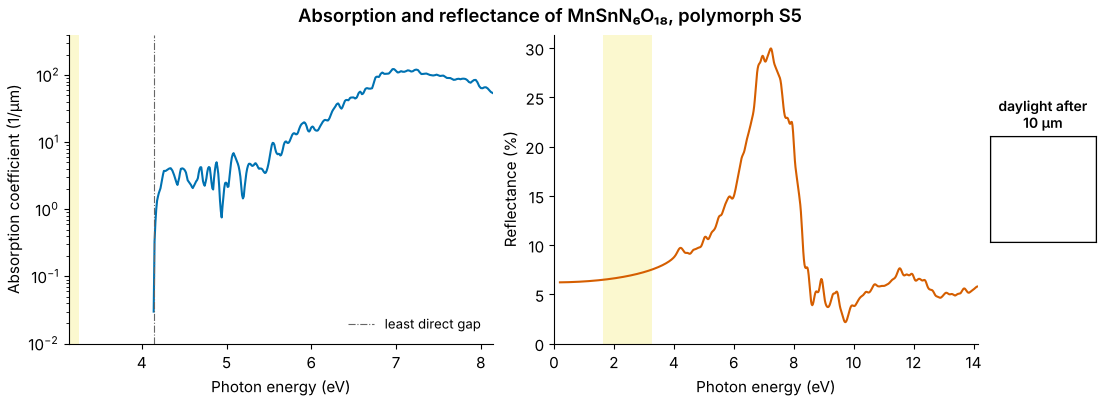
The absorption coefficient of the mean permittivity (left), and the reflectance face on as a mean over polarisations, smoothed by 0.05 eV (middle), moved up by 1.21 eV to HSE06's gap. Yellow marks the visible range. The square is the colour of daylight after 10 µm of the crystal, with no loss to reflection.

Daylight that has passed 10 µm of the crystal has the CIELAB coordinates L* 100, a* 0, b* 0, which is colourless. With no shift it has L* 100, a* -2, b* 4, which is colourless. Daylight and the eye are the CIE's standards, D65 and the observer of 1931. Excitons, which are left out, absorb below the gap, and so could colour it.

These are the most prominent peaks of the mean ε₂ between bands below 14 eV, after smoothing by 0.1 eV. The shares are those of the transitions within 0.25 eV of each, by the shells on which they start and end.

| Energy (eV) | ε₂ | Largest shares |
| --- | --- | --- |
| 6.88 | 6.65 | O p → O p 46% and O p → N p 36% |
| 8.80 | 0.91 | O p → O p 31%, O p → Mn d 20% and O p → N p 16% |
| 9.34 | 0.87 | O p → O p 29%, O p → Mn d 19% and O p → N p 12% |
| 11.56 | 1.42 | O p → O p 29%, O p → Sn p 15% and O p → O s 11% |

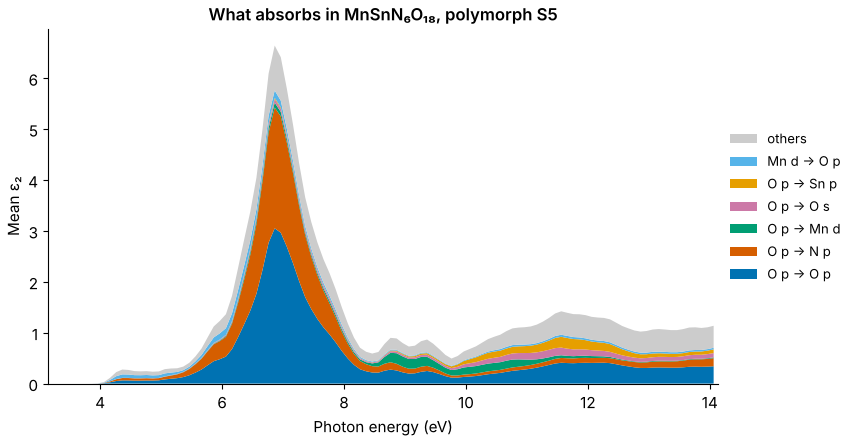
The mean ε₂, moved up by 1.21 eV to HSE06's gap, smoothed by 0.1 eV and split by the shells on which its transitions start and end. The shares are those at the coarser mesh's points, by the states' weights in the atoms' spheres.

#### Energy loss and films

A fast electron loses energy in proportion to −Im(1/ε), which peaks at a plasmon, where ε₁ passes through zero. A peak at which ε₁ stays far from zero comes from transitions between bands, and the main plasmon can lie above the range shown. Local fields, which are left out, move such peaks, and transitions above 30 eV count here only by their static part. The curve is highest near the end of its range, and isn't reliable there, since local fields can damp such a rise strongly and the calculated bands are running out.

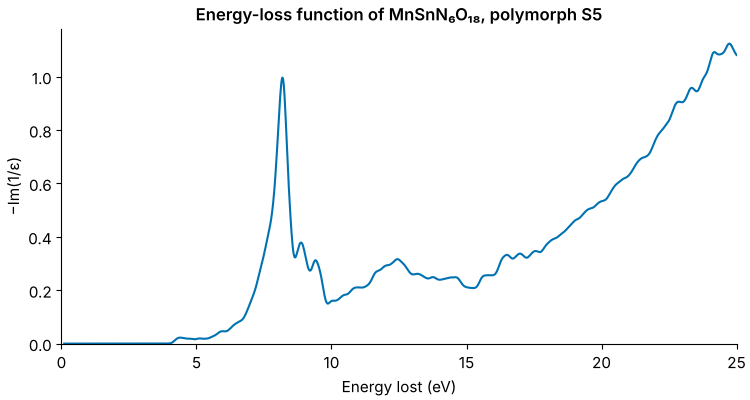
The loss function of the mean permittivity, as fast electrons would see it at small angles, moved up by 1.21 eV to HSE06's gap, smoothed by 0.1 eV.

| Peak (eV) | −Im(1/ε) | ε₁ there | ε₂ there |
| --- | --- | --- | --- |
| 8.18 | 1.00 | 0.15 | 0.87 |

A free-standing film of thickness d passes the share |(1 − r²) e^(iδ) / (1 − r² e^(2iδ))|² of the light, with r = (√ε − 1)/(√ε + 1) and δ = 2π √ε d/λ. The table gives it in %, for the mean permittivity.

| Wavelength (nm) | 50 nm | 200 nm | 1000 nm |
| --- | --- | --- | --- |
| 193 | 7.7 | 0.0 | 0.0 |
| 248 | 74.4 | 50.5 | 6.5 |
| 355 | 73.1 | 100.0 | 100.0 |
| 405 | 75.4 | 83.2 | 76.7 |
| 486 | 79.6 | 77.1 | 98.9 |
| 589 | 84.0 | 93.8 | 87.8 |
| 656 | 86.3 | 99.7 | 93.8 |
| 1064 | 93.9 | 80.3 | 94.5 |
| 1550 | 96.9 | 78.5 | 94.1 |
| 2500 | 98.8 | 86.4 | 82.4 |

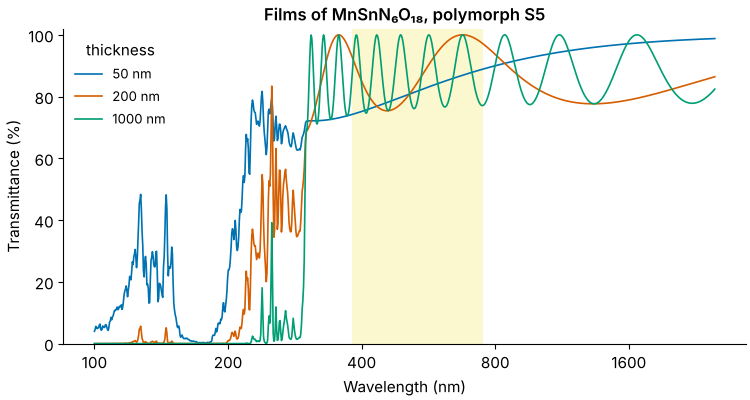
The transmittance of free-standing films of fine grains, with their interference fringes, moved up by 1.21 eV to HSE06's gap. Yellow marks the visible range.

#### Refractive index

Under the gap the principal indices are the roots of the tensor's eigenvalues, and the birefringence is the greatest less the least. The lattice's part, which lowers the index in the infrared, is left out.

| Wavelength (nm) | Least | Middle | Greatest | Mean | Birefringence |
| --- | --- | --- | --- | --- | --- |
| 355 | 1.636 | 1.739 | 1.941 | 1.772 | 0.305 |
| 405 | 1.609 | 1.709 | 1.899 | 1.739 | 0.290 |
| 486 | 1.587 | 1.684 | 1.864 | 1.712 | 0.277 |
| 589 | 1.573 | 1.668 | 1.841 | 1.694 | 0.268 |
| 656 | 1.568 | 1.661 | 1.833 | 1.687 | 0.264 |
| 1064 | 1.556 | 1.646 | 1.811 | 1.671 | 0.256 |
| 1550 | 1.552 | 1.642 | 1.805 | 1.666 | 0.253 |
| 2500 | 1.550 | 1.639 | 1.802 | 1.664 | 0.251 |
| 5000 | 1.549 | 1.638 | 1.800 | 1.662 | 0.251 |

The Abbe number is (n₅₈₉ − 1)/(n₄₈₆ − n₆₅₆) = 0.6941/0.02414 = 29. Infrared phonons and excitons, which are missing, would both lower it.

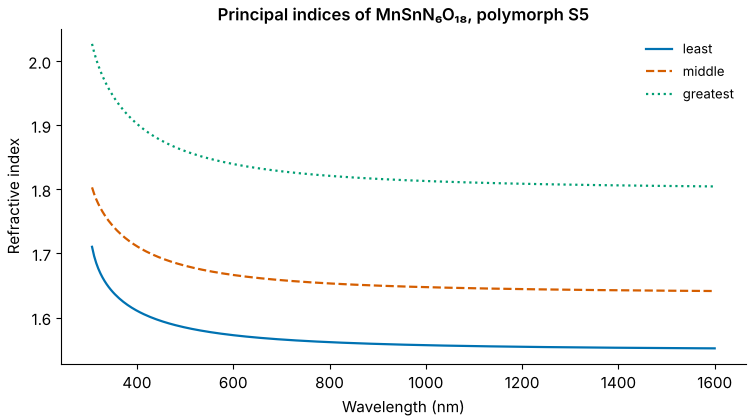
The three principal refractive indices where the crystal doesn't absorb by direct transitions, moved up by 1.21 eV to HSE06's gap. The lattice's part is left out.

Up to 3.11 eV the mean permittivity fits Sellmeier's form n² = 1.8219 + 0.9511 λ²/(λ² − 0.03578), with λ in µm, and misses by 1.3e-04 as a root mean square. From it come the group index, n − λ dn/dλ, and the dispersion of the group velocity, λ³/(2πc²) d²n/dλ². The lattice's part, which turns the dispersion negative in the infrared, is left out.

| Wavelength (nm) | Index | Group index | Dispersion (fs²/mm) |
| --- | --- | --- | --- |
| 405 | 1.743 | 1.938 | 559 |
| 486 | 1.715 | 1.832 | 366 |
| 589 | 1.698 | 1.770 | 256 |
| 656 | 1.691 | 1.747 | 215 |
| 1064 | 1.675 | 1.694 | 112 |
| 1550 | 1.670 | 1.678 | 73 |
| 2500 | 1.667 | 1.670 | 44 |

#### Error bars

Each value was found again from the coarser mesh's spectrum, and with the gap raised by its own error bar. Its error bar is the root of the sum of the two changes' squares. That covers the sampling of the Brillouin zone alone. The last column has each value with r²SCAN+rVV10+U's own gap, and so shows how much it hangs on the functional. Neither covers excitons, local fields or the lattice's motion.

|  | Finer mesh | Coarser mesh | Gap raised by its error bar | ± | Shifted by 1.42 eV | With no shift |
| --- | --- | --- | --- | --- | --- | --- |
| Mean electronic permittivity after the shift | 2.773 | 2.773 | 2.770 | 0.003 | 2.736 | 3.031 |
| Least principal permittivity | 2.399 | 2.399 | 2.397 | 0.002 | 2.372 | 2.585 |
| Greatest principal permittivity | 3.238 | 3.240 | 3.233 | 0.005 | 3.188 | 3.586 |
| Mean index at 589 nm | 1.6941 | 1.6943 | 1.6929 | 0.0012 | 1.6804 | 1.7963 |
| Birefringence at 589 nm without local fields | 0.2678 | 0.2687 | 0.2672 | 0.0010 | 0.2612 | 0.3148 |
| Abbe number | 28.8 | 28.8 | 29.0 | 0.2 | 31.1 | 15.1 |
| Energy at which absorption first reaches 1 per µm (eV) | 4.171 | 4.207 | 4.189 | 0.040 | 4.380 | 2.972 |
| Absorption 0.5 eV above the least direct gap (1/µm) | 2.61 | 3.69 | 2.60 | 1.08 | 2.67 | 1.89 |
| Absorption 1 eV above the least direct gap (1/µm) | 4.49 | 4.62 | 4.53 | 0.14 | 4.71 | 3.40 |
| Reflectance at 589 nm (%) | 6.67 | 6.67 | 6.65 | 0.02 | 6.47 | 8.13 |

The error bar of HSE06's gaps is the 0.0183 eV between its two meshes, and covers the mesh alone.

#### Limits

The least gap is 0.08 eV under the least direct one, and absorption between the two, which needs a phonon, a turned spin or both, is left out.

The shift rests on HSE06. Another hybrid can give another gap, which the error bars don't cover.

Local fields differ between the axes, so they can change the birefringence by far more than its error bar here. A self-consistent response to a field includes them, and this spectrum doesn't.

Transitions within an open shell (d–d or f–f), which are weak but can set a crystal's colour, aren't described by independent electrons. Nor are the multiplets and the pull of a hole left in such a shell, so an edge that starts on one is rough.



Further known sources of error: the limited number of empty bands.

## Carrier masses of MnSnN6O18 (S5)

The bands are VASP's, in r²SCAN, with a Hubbard U where the polymorph has one.

The values are those of state S5, which stands for the polymorph.

### The bands

The cell, in Å, is the one relaxed in r²SCAN+rVV10, with 26 atoms. Tensors below are in its Cartesian frame, directions in square brackets are the nearest short multiples of its vectors, within 8°, and k-points are fractions of its reciprocal vectors.

```
    7.1299     0.0065    -0.0223
    2.2860     6.7968    -0.0222
    2.3151     2.8441     6.6241
```

The density was found in r²SCAN+U without spin–orbit coupling, in VASP, with plane waves to 500 eV on a 4×4×4 mesh. rVV10, which serves the forces, is left out. U − J is 2.2 eV on Mn d, as fixed by matching HSE06's moment in this compound. The moments were started parallel, which needn't be the lowest order, and the cell ended with 5.0 μB. That state is kept at every temperature. That parts the two spins' edges by 986 meV for holes and 4 meV for electrons. Once heat disorders the moments both spins would count alike, which can double a band's effective density of states and add up to (k/e) ln 2 to the size of its Seebeck coefficient.

VASP printed these iterations, with the energy, its change and the residuals:

```
       N       E                     dE             d eps       ncg     rms          rms(c)
DAV:   1     0.216347939489E+04    0.21635E+04   -0.83089E+04 31600   0.502E+03
DAV:   2     0.852375494866E+02   -0.20782E+04   -0.19419E+04 30520   0.152E+03
DAV:   3    -0.270140573885E+03   -0.35538E+03   -0.34436E+03 31632   0.381E+02
DAV:   4    -0.292406129120E+03   -0.22266E+02   -0.21677E+02 31472   0.869E+01
DAV:   5    -0.293445382692E+03   -0.10393E+01   -0.10004E+01 24812   0.152E+01
DAV:   6    -0.293658525044E+03   -0.21314E+00   -0.20468E+00 26544   0.781E+00    0.467E+01
DAV:   7    -0.219938163534E+03    0.73720E+02   -0.56201E+01 28480   0.815E+01    0.265E+01
DAV:   8    -0.218095624222E+03    0.18425E+01   -0.79404E+00 31000   0.378E+01    0.196E+01
DAV:   9    -0.217125371502E+03    0.97025E+00   -0.84819E+00 29968   0.488E+01    0.102E+01
DAV:  10    -0.217470254286E+03   -0.34488E+00   -0.13913E+00 29716   0.192E+01    0.640E+00
DAV:  11    -0.217563546224E+03   -0.93292E-01   -0.37992E-01 30616   0.915E+00    0.224E+00
DAV:  12    -0.217577107163E+03   -0.13561E-01   -0.12729E-01 28774   0.704E+00    0.162E+00
DAV:  13    -0.217581051354E+03   -0.39442E-02   -0.22043E-02 29504   0.241E+00    0.989E-01
DAV:  14    -0.217580455248E+03    0.59611E-03   -0.82047E-03 29698   0.176E+00    0.565E-01
DAV:  15    -0.217580490181E+03   -0.34933E-04   -0.31387E-03 29630   0.909E-01    0.270E-01
DAV:  16    -0.217580190346E+03    0.29984E-03   -0.10651E-03 29942   0.339E-01    0.114E-01
DAV:  17    -0.217580123167E+03    0.67178E-04   -0.19605E-04 17610   0.249E-01    0.457E-02
DAV:  18    -0.217580083869E+03    0.39298E-04   -0.65200E-05 13266   0.209E-01    0.113E-02
DAV:  19    -0.217580065940E+03    0.17929E-04   -0.27551E-05 11046   0.831E-02    0.634E-03
DAV:  20    -0.217580073783E+03   -0.78431E-05   -0.19175E-05 10246   0.932E-02    0.485E-03
DAV:  21    -0.217580076852E+03   -0.30696E-05   -0.14289E-05 10416   0.580E-02
   1 F= -.21758008E+03 E0= -.21758008E+03  d E =-.163448E-19  mag=     5.0000
```

Transport needs the bands' slopes within a few kT of each edge, which a uniform mesh smooths over where a valley is narrow. So the levels were found on a 6×8×6 mesh. No band bends sharply enough near an edge to need a finer spacing there. The mesh has 148 distinct k-points. 9 valence and 14 conduction levels come within 1.2 eV of the edges, and BoltzTraP2 fitted each by a Fourier series that reaches 92 Å in real space. The density, the levels and the fit took 3280 s on 16 CPUs (AMD EPYC).

These are the levels in eV that VASP returned at those k-points, beginning with the nearest to either edge. V1 is the highest valence level and C1 the lowest conduction level.

| k | V3 | V2 | V1 | C1 | C2 | C3 |
| --- | --- | --- | --- | --- | --- | --- |
| (0, 0.5, 0.5) | −0.0167 | 0.8533 | 1.0419 | 4.0397 | 4.1436 | 4.1472 |
| (0.167, −0.375, 0.5) | −0.0183 | 0.8277 | 1.0381 | 4.0021 | 4.0482 | 4.2339 |
| (0.333, 0.125, −0.167) | 0.0242 | 0.8157 | 0.9618 | 3.8948 | 4.0259 | 4.2107 |
| (0.5, 0, 0) | 0.0561 | 0.8200 | 0.9822 | 3.8987 | 3.9356 | 4.0559 |
| (0.333, 0.25, 0) | 0.0340 | 0.8217 | 0.9535 | 3.8999 | 4.0518 | 4.2687 |
| (0.167, 0.5, 0.5) | −0.0139 | 0.8388 | 1.0325 | 4.0420 | 4.0699 | 4.1537 |
| (0, 0.375, 0.5) | −0.0144 | 0.8466 | 1.0308 | 4.0164 | 4.1345 | 4.1783 |
| (0.333, 0.125, 0) | 0.0402 | 0.8236 | 0.9649 | 3.9035 | 3.9903 | 4.1758 |
| (0.333, −0.25, 0.5) | −0.0378 | 0.7759 | 1.0274 | 3.9800 | 4.0192 | 4.2712 |
| (0.167, −0.375, −0.333) | 0.0043 | 0.8477 | 1.0271 | 4.0372 | 4.0380 | 4.1522 |
| (0.333, −0.375, 0.5) | −0.0196 | 0.7948 | 1.0262 | 4.0046 | 4.0100 | 4.1882 |
| (0.333, 0, −0.167) | 0.0336 | 0.8209 | 0.9821 | 3.9075 | 3.9630 | 4.1518 |
| (0.5, 0.25, 0) | 0.0418 | 0.8158 | 0.9666 | 3.9077 | 3.9889 | 4.2010 |
| (0.333, −0.25, −0.333) | 0.0033 | 0.8171 | 1.0243 | 3.9653 | 3.9720 | 4.1571 |
| (0.167, −0.25, 0.5) | −0.0242 | 0.8088 | 1.0241 | 3.9734 | 4.0575 | 4.2665 |
| (0.333, 0.25, −0.167) | 0.0203 | 0.8074 | 0.9550 | 3.9096 | 4.0912 | 4.2425 |
| (0, 0.375, 0.333) | −0.0025 | 0.8417 | 1.0226 | 4.0358 | 4.1363 | 4.1769 |
| (0.167, −0.25, −0.333) | 0.0077 | 0.8391 | 1.0225 | 3.9759 | 4.0280 | 4.2182 |
| (0, 0.5, 0.333) | −0.0074 | 0.8355 | 1.0214 | 4.0516 | 4.1481 | 4.1553 |
| (0.5, 0.375, 0) | 0.0372 | 0.8033 | 0.9649 | 3.9131 | 4.0617 | 4.2852 |
| (0.333, −0.125, 0.5) | −0.0427 | 0.7613 | 1.0168 | 3.9779 | 4.0547 | 4.2697 |
| (0.167, 0.5, 0.333) | −0.0092 | 0.8037 | 1.0161 | 4.0247 | 4.0890 | 4.2201 |
| (0.333, −0.125, −0.333) | −0.0089 | 0.8016 | 1.0161 | 3.9389 | 3.9789 | 4.1930 |
| (0.333, −0.375, −0.333) | 0.0072 | 0.8285 | 1.0154 | 3.9901 | 4.0088 | 4.1278 |
| (0.167, 0.125, −0.167) | 0.0073 | 0.8201 | 0.9483 | 3.9178 | 4.1267 | 4.2927 |
| (0.5, 0.5, 0) | 0.0364 | 0.7959 | 0.9663 | 3.9181 | 4.0972 | 4.2720 |
| (0.167, 0, −0.167) | 0.0171 | 0.8249 | 0.9679 | 3.9186 | 4.0755 | 4.2537 |
| (0.5, 0.125, 0) | 0.0511 | 0.8204 | 0.9762 | 3.9187 | 3.9243 | 4.1059 |
| (0.333, 0.5, 0.5) | −0.0056 | 0.8062 | 1.0137 | 4.0262 | 4.0421 | 4.1158 |
| (0.5, 0, 0.5) | −0.0403 | 0.7423 | 1.0137 | 3.9928 | 4.0994 | 4.2226 |
| (0.167, 0.5, −0.333) | −0.0006 | 0.8439 | 1.0135 | 4.0788 | 4.0822 | 4.1042 |
| (0.5, 0.125, 0.5) | −0.0346 | 0.7485 | 1.0127 | 3.9962 | 4.0771 | 4.2552 |
| (0.5, 0.125, 0.333) | −0.0213 | 0.7756 | 1.0126 | 3.9750 | 3.9872 | 4.1613 |
| (0.167, −0.375, 0.333) | −0.0225 | 0.7863 | 1.0116 | 4.0191 | 4.0848 | 4.2389 |
| (0.333, 0.375, 0) | 0.0316 | 0.8092 | 0.9531 | 3.9226 | 4.0985 | 4.2978 |
| (0.167, 0.375, 0.5) | −0.0063 | 0.8359 | 1.0098 | 4.0426 | 4.1133 | 4.1317 |
| (0.167, 0, −0.333) | 0.0105 | 0.8127 | 0.9695 | 3.9228 | 4.1085 | 4.2709 |
| (0.5, 0.25, 0.5) | −0.0190 | 0.7640 | 1.0095 | 4.0083 | 4.0440 | 4.1837 |
| (0.167, 0.375, 0.333) | −0.0076 | 0.8114 | 1.0091 | 4.0233 | 4.1096 | 4.1770 |
| (0.5, 0.25, 0.333) | −0.0008 | 0.7916 | 1.0091 | 3.9818 | 3.9907 | 4.1260 |
| (0.5, 0.125, 0.167) | 0.0369 | 0.8120 | 0.9937 | 3.9262 | 3.9478 | 4.0870 |
| (0, 0.25, 0.333) | 0.0014 | 0.8359 | 1.0061 | 3.9894 | 4.1483 | 4.2111 |
| (0.5, 0.375, 0.5) | −0.0010 | 0.7808 | 1.0060 | 4.0215 | 4.0277 | 4.1278 |
| (0.5, 0, 0.333) | −0.0377 | 0.7635 | 1.0055 | 3.9672 | 4.0220 | 4.2070 |
| (0.5, 0.125, −0.167) | 0.0080 | 0.7965 | 0.9750 | 3.9277 | 3.9819 | 4.1681 |
| (0, 0.375, −0.333) | −0.0148 | 0.8187 | 1.0043 | 4.0270 | 4.1427 | 4.1895 |
| (0.5, 0.5, 0.5) | 0.0068 | 0.7880 | 1.0042 | 4.0135 | 4.0401 | 4.1043 |
| (0.333, 0, −0.333) | −0.0180 | 0.7912 | 0.9937 | 3.9287 | 4.0280 | 4.2123 |
| (0.5, 0.375, 0.167) | 0.0322 | 0.8188 | 0.9742 | 3.9296 | 4.0202 | 4.2351 |
| (0, 0.25, 0.5) | −0.0060 | 0.8294 | 1.0023 | 3.9810 | 4.1481 | 4.2174 |
| (0.333, −0.375, 0.333) | −0.0194 | 0.7685 | 1.0011 | 4.0037 | 4.0625 | 4.2499 |
| (0.333, −0.25, 0.333) | −0.0463 | 0.7523 | 1.0004 | 4.0112 | 4.0831 | 4.2513 |
| (0.333, 0, 0.5) | −0.0297 | 0.7593 | 1.0002 | 3.9951 | 4.1039 | 4.2202 |
| (0.5, 0.25, −0.167) | 0.0089 | 0.7937 | 0.9628 | 3.9326 | 4.0505 | 4.2219 |
| (0.5, 0, 0.167) | 0.0225 | 0.8024 | 0.9898 | 3.9329 | 3.9379 | 4.1059 |
| (0.333, 0.5, 0.333) | −0.0040 | 0.7854 | 0.9993 | 4.0004 | 4.0506 | 4.2018 |
| (0.167, −0.125, −0.333) | 0.0095 | 0.8249 | 0.9991 | 3.9349 | 4.0562 | 4.2597 |
| (0.167, 0.125, 0) | 0.0010 | 0.8085 | 0.9648 | 3.9342 | 4.1118 | 4.2691 |
| (0.333, −0.125, −0.167) | 0.0403 | 0.8273 | 0.9967 | 3.9343 | 3.9480 | 4.1032 |
| (0.5, 0.375, 0.333) | 0.0057 | 0.8029 | 0.9981 | 3.9902 | 4.0007 | 4.1414 |
| (0.333, −0.125, 0.333) | −0.0364 | 0.7485 | 0.9980 | 4.0244 | 4.0968 | 4.2271 |
| (0.5, 0.25, 0.167) | 0.0390 | 0.8207 | 0.9850 | 3.9348 | 3.9615 | 4.1472 |
| (0.167, −0.25, 0.333) | −0.0384 | 0.7710 | 0.9974 | 4.0260 | 4.1017 | 4.2446 |
| (0.167, −0.125, 0.5) | −0.0199 | 0.7930 | 0.9972 | 3.9657 | 4.0948 | 4.2649 |
| (0.5, 0.5, 0.167) | 0.0251 | 0.8063 | 0.9668 | 3.9354 | 4.0757 | 4.2715 |
| (0.333, 0.375, 0.5) | 0.0048 | 0.8034 | 0.9969 | 4.0606 | 4.0632 | 4.0843 |
| (0.333, 0.5, −0.333) | 0.0041 | 0.8274 | 0.9964 | 4.0107 | 4.0419 | 4.1387 |
| (0.333, 0.375, 0.333) | −0.0058 | 0.7917 | 0.9961 | 4.0031 | 4.0485 | 4.1558 |
| (0.333, −0.25, −0.167) | 0.0386 | 0.8325 | 0.9961 | 3.9529 | 3.9798 | 4.1131 |
| (0.333, 0, 0.333) | −0.0195 | 0.7575 | 0.9959 | 4.0406 | 4.0832 | 4.1677 |
| (0.167, 0.125, −0.333) | 0.0077 | 0.8067 | 0.9549 | 3.9368 | 4.1576 | 4.2468 |
| (0.333, 0.375, −0.167) | 0.0217 | 0.8037 | 0.9637 | 3.9373 | 4.1186 | 4.2436 |
| (0.333, 0.125, 0.333) | −0.0047 | 0.7721 | 0.9946 | 4.0527 | 4.0643 | 4.1004 |
| (0.333, 0.25, 0.333) | 0.0019 | 0.7854 | 0.9944 | 4.0230 | 4.0534 | 4.1150 |
| (0.167, −0.25, −0.167) | 0.0251 | 0.8335 | 0.9940 | 4.0244 | 4.0264 | 4.1510 |
| (0.5, 0.375, −0.167) | 0.0175 | 0.7959 | 0.9617 | 3.9387 | 4.0944 | 4.2544 |
| (0.167, 0.25, 0.333) | −0.0072 | 0.8070 | 0.9935 | 4.0110 | 4.1355 | 4.1683 |
| (0.5, 0.125, −0.333) | −0.0422 | 0.7608 | 0.9930 | 3.9739 | 4.0720 | 4.2197 |
| (0.333, 0.125, −0.333) | −0.0122 | 0.7902 | 0.9716 | 3.9401 | 4.0915 | 4.2118 |
| (0.333, 0, 0) | 0.0431 | 0.8194 | 0.9765 | 3.9402 | 3.9469 | 4.0994 |
| (0.333, 0.25, 0.167) | 0.0204 | 0.8074 | 0.9746 | 3.9403 | 4.0356 | 4.2016 |
| (0, 0.25, 0.167) | 0.0039 | 0.8101 | 0.9905 | 4.0144 | 4.1498 | 4.2178 |
| (0.167, 0.375, −0.333) | −0.0032 | 0.8282 | 0.9890 | 4.0160 | 4.1405 | 4.1640 |
| (0.167, −0.375, −0.167) | 0.0226 | 0.8298 | 0.9877 | 4.0561 | 4.0827 | 4.1315 |
| (0.167, −0.125, −0.167) | 0.0239 | 0.8294 | 0.9877 | 3.9568 | 4.0323 | 4.1961 |
| (0.333, 0.125, 0.5) | −0.0125 | 0.7705 | 0.9874 | 4.0172 | 4.1269 | 4.1661 |
| (0.5, 0.5, 0.333) | 0.0023 | 0.8014 | 0.9870 | 3.9852 | 4.0342 | 4.1776 |
| (0, 0.375, 0.167) | 0.0115 | 0.8070 | 0.9868 | 4.0685 | 4.1457 | 4.1922 |
| (0.333, 0.375, 0.167) | 0.0196 | 0.8064 | 0.9668 | 3.9458 | 4.0689 | 4.2579 |
| (0.333, −0.375, −0.167) | 0.0315 | 0.8279 | 0.9866 | 3.9773 | 4.0103 | 4.1838 |
| (0.167, 0.25, −0.167) | 0.0064 | 0.8108 | 0.9468 | 3.9463 | 4.1552 | 4.2612 |
| (0.333, −0.125, 0) | 0.0374 | 0.8161 | 0.9764 | 3.9464 | 3.9796 | 4.0880 |
| (0.333, 0.25, 0.5) | 0.0014 | 0.7884 | 0.9858 | 4.0366 | 4.1011 | 4.1207 |
| (0, 0.125, 0.167) | −0.0101 | 0.8066 | 0.9840 | 3.9715 | 4.1767 | 4.2358 |
| (0.333, 0, 0.167) | 0.0083 | 0.7874 | 0.9839 | 3.9938 | 4.0025 | 4.1056 |
| (0.5, 0.25, −0.333) | −0.0260 | 0.7701 | 0.9831 | 3.9826 | 4.0948 | 4.2181 |
| (0.333, 0.125, 0.167) | 0.0192 | 0.7987 | 0.9830 | 3.9647 | 4.0038 | 4.1322 |
| (0.167, 0.25, 0) | 0.0072 | 0.8080 | 0.9524 | 3.9504 | 4.1401 | 4.2787 |
| (0.167, 0.25, 0.167) | −0.0082 | 0.7951 | 0.9821 | 3.9775 | 4.1316 | 4.2237 |
| (0.167, 0.125, 0.167) | −0.0087 | 0.7913 | 0.9819 | 3.9790 | 4.1237 | 4.2024 |
| (0.167, 0.25, 0.5) | 0.0057 | 0.8208 | 0.9816 | 4.0058 | 4.1594 | 4.1663 |
| (0.5, 0.375, −0.333) | −0.0057 | 0.7872 | 0.9812 | 3.9850 | 4.0719 | 4.2046 |
| (0.167, −0.125, 0.333) | −0.0218 | 0.7696 | 0.9811 | 4.0439 | 4.1333 | 4.1878 |
| (0.333, 0.5, 0) | 0.0305 | 0.7999 | 0.9576 | 3.9527 | 4.1044 | 4.2778 |
| (0, 0, 0) | −0.0255 | 0.7917 | 0.9790 | 3.9648 | 4.1971 | 4.2378 |
| (0, 0.25, −0.333) | −0.0235 | 0.8026 | 0.9790 | 4.0010 | 4.1578 | 4.2215 |
| (0, 0.125, 0.333) | 0.0047 | 0.8231 | 0.9786 | 3.9598 | 4.1794 | 4.2336 |
| (0.167, 0.375, 0.167) | 0.0069 | 0.7917 | 0.9786 | 4.0020 | 4.1302 | 4.2356 |
| (0.167, 0.125, 0.333) | −0.0014 | 0.7955 | 0.9779 | 4.0156 | 4.1549 | 4.1663 |
| (0, 0.5, 0.167) | 0.0117 | 0.7957 | 0.9776 | 4.0793 | 4.1630 | 4.1742 |
| (0, 0, 0.5) | 0.0146 | 0.8032 | 0.9581 | 3.9552 | 4.2123 | 4.2166 |
| (0.167, 0, 0) | 0.0088 | 0.8049 | 0.9751 | 3.9553 | 4.0724 | 4.2088 |
| (0.333, −0.125, 0.167) | −0.0069 | 0.7774 | 0.9770 | 4.0104 | 4.0175 | 4.1632 |
| (0.333, 0.375, −0.333) | 0.0027 | 0.8141 | 0.9762 | 3.9872 | 4.1002 | 4.1706 |
| (0.167, 0, 0.167) | −0.0030 | 0.7847 | 0.9760 | 4.0182 | 4.1123 | 4.1694 |
| (0.333, 0.5, −0.167) | 0.0253 | 0.8133 | 0.9757 | 3.9622 | 4.0803 | 4.2321 |
| (0.167, 0.5, −0.167) | 0.0186 | 0.8174 | 0.9754 | 4.0423 | 4.1097 | 4.1848 |
| (0.167, 0.5, 0.167) | 0.0079 | 0.7785 | 0.9745 | 4.0322 | 4.1250 | 4.2333 |
| (0.167, −0.125, 0) | 0.0141 | 0.8018 | 0.9745 | 4.0154 | 4.0504 | 4.1605 |
| (0, 0.125, 0) | −0.0120 | 0.7916 | 0.9736 | 3.9851 | 4.1849 | 4.2328 |
| (0, 0, 0.333) | 0.0025 | 0.8093 | 0.9573 | 3.9593 | 4.2102 | 4.2241 |
| (0.167, 0, 0.333) | −0.0071 | 0.7812 | 0.9725 | 4.0400 | 4.1573 | 4.1606 |
| (0.167, 0, 0.5) | −0.0029 | 0.7899 | 0.9723 | 3.9728 | 4.1454 | 4.2251 |
| (0, 0.125, 0.5) | 0.0079 | 0.8111 | 0.9716 | 3.9605 | 4.1787 | 4.2342 |
| (0.333, 0.25, −0.333) | −0.0019 | 0.7990 | 0.9651 | 3.9621 | 4.1279 | 4.1966 |
| (0.167, −0.375, 0.167) | −0.0018 | 0.7654 | 0.9703 | 4.0617 | 4.1222 | 4.2222 |
| (0.167, −0.125, 0.167) | −0.0052 | 0.7748 | 0.9692 | 4.0915 | 4.1106 | 4.1342 |
| (0.333, −0.25, 0.167) | −0.0110 | 0.7727 | 0.9687 | 4.0072 | 4.0623 | 4.2405 |
| (0, 0, 0.167) | −0.0251 | 0.8028 | 0.9686 | 3.9643 | 4.2037 | 4.2342 |
| (0.333, −0.25, 0) | 0.0299 | 0.8112 | 0.9677 | 3.9802 | 3.9906 | 4.1699 |
| (0.167, −0.25, 0.167) | −0.0085 | 0.7648 | 0.9673 | 4.0964 | 4.1178 | 4.1808 |
| (0.167, −0.25, 0) | 0.0163 | 0.7968 | 0.9656 | 4.0617 | 4.0912 | 4.1407 |
| (0, 0.375, −0.167) | 0.0055 | 0.7857 | 0.9655 | 4.0613 | 4.1706 | 4.1885 |
| (0.167, 0.125, 0.5) | 0.0076 | 0.8017 | 0.9654 | 3.9847 | 4.1782 | 4.1962 |
| (0.167, 0.25, −0.333) | 0.0007 | 0.8119 | 0.9648 | 3.9688 | 4.1748 | 4.2108 |
| (0.333, −0.375, 0.167) | 0.0035 | 0.7785 | 0.9643 | 3.9944 | 4.0934 | 4.2630 |
| (0.333, 0.5, 0.167) | 0.0156 | 0.7934 | 0.9636 | 3.9700 | 4.0912 | 4.2716 |
| (0, 0.25, 0) | 0.0047 | 0.7883 | 0.9629 | 4.0360 | 4.1703 | 4.2161 |
| (0.333, −0.375, 0) | 0.0285 | 0.8028 | 0.9611 | 3.9723 | 4.0573 | 4.2729 |
| (0.167, 0.375, −0.167) | 0.0131 | 0.8075 | 0.9601 | 3.9912 | 4.1507 | 4.2268 |
| (0, 0.125, −0.333) | −0.0106 | 0.7995 | 0.9585 | 3.9780 | 4.1898 | 4.2284 |
| (0.167, −0.375, 0) | 0.0195 | 0.7896 | 0.9571 | 4.0784 | 4.0966 | 4.2057 |
| (0, 0.375, 0) | 0.0166 | 0.7791 | 0.9558 | 4.0836 | 4.1675 | 4.1974 |
| (0, 0.125, −0.167) | −0.0150 | 0.7971 | 0.9550 | 3.9912 | 4.2092 | 4.2145 |
| (0, 0.25, −0.167) | −0.0044 | 0.7879 | 0.9549 | 4.0319 | 4.1866 | 4.2045 |
| (0, 0.5, 0) | 0.0207 | 0.7733 | 0.9542 | 4.0958 | 4.1703 | 4.1882 |
| (0.167, 0.5, 0) | 0.0218 | 0.7884 | 0.9516 | 4.0356 | 4.1306 | 4.2405 |
| (0.167, 0.375, 0) | 0.0182 | 0.7982 | 0.9484 | 3.9897 | 4.1456 | 4.2605 |

BoltzTraP2 returned 1.0419 eV for the valence band's top and 3.8907 eV for the conduction band's bottom. Their difference is a gap of 2.849 eV, against 2.327 eV in the run that relaxed the cell, which had rVV10 and other settings, and no Hubbard term. The gap is left as it is, with no hybrid's correction.

A series can swing between its points, so 40 further k-points beside the edges were calculated and kept out of the fit:

| k | V1 calculated | V1 fitted | C1 calculated | C1 fitted |
| --- | --- | --- | --- | --- |
| (−0.005, 0.38, −0.488) | 1.0314 | 1.0314 | 4.0170 | 4.0171 |
| (0.026, 0.361, −0.491) | 1.0246 | 1.0246 | 4.0154 | 4.0169 |
| (0.016, 0.41, 0.468) | 1.0357 | 1.0356 | 4.0298 | 4.0294 |
| (0.068, 0.347, 0.441) | 1.0192 | 1.0192 | 4.0194 | 4.0203 |
| (−0.005, −0.495, −0.488) | 1.0418 | 1.0418 | 4.0397 | 4.0397 |
| (0.026, 0.486, −0.491) | 1.0411 | 1.0410 | 4.0404 | 4.0407 |
| (0.016, −0.465, 0.468) | 1.0401 | 1.0400 | 4.0356 | 4.0356 |
| (0.068, 0.472, 0.441) | 1.0367 | 1.0366 | 4.0390 | 4.0373 |
| (0.162, −0.495, −0.488) | 1.0334 | 1.0334 | 4.0431 | 4.0434 |
| (0.193, 0.486, −0.491) | 1.0275 | 1.0274 | 4.0490 | 4.0472 |
| (0.183, −0.465, 0.468) | 1.0339 | 1.0339 | 4.0256 | 4.0266 |
| (0.235, 0.472, 0.441) | 1.0208 | 1.0207 | 4.0357 | 4.0375 |
| (0.162, −0.37, −0.488) | 1.0385 | 1.0385 | 4.0014 | 4.0013 |
| (0.193, −0.389, −0.491) | 1.0378 | 1.0378 | 4.0063 | 4.0073 |
| (0.183, −0.34, 0.468) | 1.0332 | 1.0333 | 3.9929 | 3.9927 |
| (0.235, −0.403, 0.441) | 1.0300 | 1.0300 | 4.0065 | 4.0074 |
| (0.329, 0.005, −0.155) | 0.9801 | 0.9801 | 3.9067 | 3.9067 |
| (0.359, −0.014, −0.158) | 0.9858 | 0.9858 | 3.9134 | 3.9139 |
| (0.349, 0.035, −0.198) | 0.9795 | 0.9794 | 3.9033 | 3.9032 |
| (0.401, −0.028, −0.226) | 0.9962 | 0.9962 | 3.9226 | 3.9226 |
| (0.329, 0.13, 0.012) | 0.9649 | 0.9650 | 3.9057 | 3.9056 |
| (0.359, 0.111, 0.009) | 0.9689 | 0.9687 | 3.9072 | 3.9074 |
| (0.349, 0.16, −0.032) | 0.9601 | 0.9600 | 3.8935 | 3.8935 |
| (0.401, 0.097, −0.059) | 0.9709 | 0.9708 | 3.9005 | 3.9010 |
| (0.329, 0.13, −0.155) | 0.9603 | 0.9603 | 3.8936 | 3.8935 |
| (0.359, 0.111, −0.158) | 0.9662 | 0.9661 | 3.8953 | 3.8955 |
| (0.349, 0.16, −0.198) | 0.9606 | 0.9607 | 3.9033 | 3.9035 |
| (0.401, 0.097, −0.226) | 0.9757 | 0.9758 | 3.9132 | 3.9138 |
| (0.329, 0.255, 0.012) | 0.9536 | 0.9537 | 3.9024 | 3.9024 |
| (0.359, 0.236, 0.009) | 0.9569 | 0.9567 | 3.8969 | 3.8969 |
| (0.349, 0.285, −0.032) | 0.9533 | 0.9530 | 3.9009 | 3.9010 |
| (0.401, 0.222, −0.059) | 0.9590 | 0.9587 | 3.8932 | 3.8937 |
| (0.329, −0.245, −0.488) | 1.0283 | 1.0283 | 3.9771 | 3.9771 |
| (0.359, −0.264, −0.491) | 1.0267 | 1.0267 | 3.9836 | 3.9832 |
| (0.349, −0.215, 0.468) | 1.0218 | 1.0218 | 3.9854 | 3.9852 |
| (0.401, −0.278, 0.441) | 1.0151 | 1.0150 | 3.9968 | 3.9956 |
| (0.495, 0.005, 0.012) | 0.9823 | 0.9822 | 3.8989 | 3.8990 |
| (−0.474, −0.014, 0.009) | 0.9818 | 0.9817 | 3.9009 | 3.9011 |
| (−0.484, 0.035, −0.032) | 0.9815 | 0.9814 | 3.9038 | 3.9041 |
| (−0.432, −0.028, −0.059) | 0.9818 | 0.9817 | 3.9150 | 3.9159 |

Over all the bands, weighted by how near each level is to its edge, the root mean square miss is 1.3 meV. The series overshoots the calculated edges by 4 meV at most.

### Valleys and band edges

A valley is a minimum of a band's distance from the gap. Minima with a barrier of under 15 meV between them count as one valley, which is placed at a point of symmetry if it holds one, and its depth is that of its lowest point. These lie within 0.3 eV of their edge. Copies are those that symmetry makes, less any that are joined in that way, and more copies or bands hold more carriers at the same energy. Each band here holds one electron to a cell, since the two spins are counted apart.

| Carriers | k | Depth (eV) | Copies | Bands |
| --- | --- | --- | --- | --- |
| holes | (0, 0.5, 0.5) | 0.000 | 1 | 1 |
| holes | (0, 0.5, 0.5) | 0.189 | 1 | 1 |
| electrons | (−0.35, −0.167, 0.083) | 0.000 | 2 | 1 |
| electrons | (0.5, 0, 0) | 0.008 | 1 | 1 |
| electrons | (0.5, 0, 0) | 0.165 | 1 | 1 |
| electrons | (0.333, 0.367, 0.483) | 0.193 | 2 | 1 |
| electrons | (0, 0.5, 0.5) | 0.257 | 1 | 1 |

The highest valence band is 0.10 eV wide among the calculated points, and the lowest conduction band 0.20 eV.

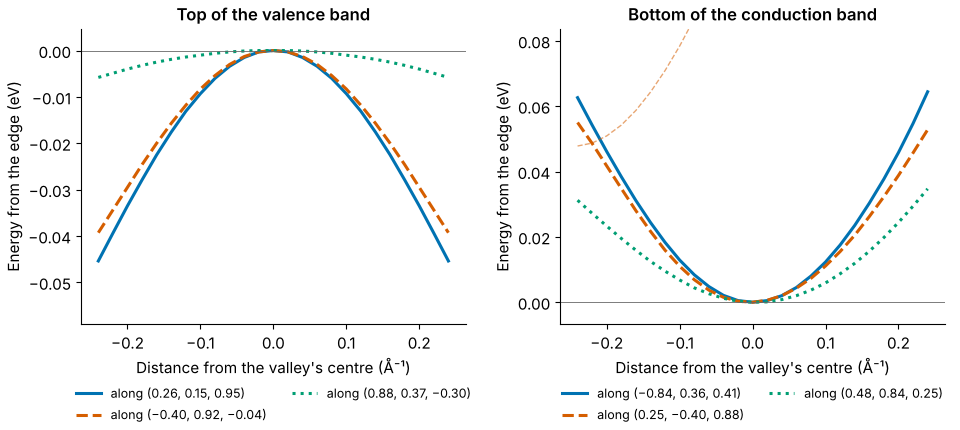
The interpolated bands of MnSnN6O18 (S5) near each edge, in r²SCAN+U, along the three principal axes of that side's conductivity. Thick lines are the band at the edge, and thin ones any of the next three that come into view. The two panels have their own scales.

The band at the holes' edge, in eV from that edge, through k = (0, 0.5, 0.5):

| Distance (Å⁻¹) | Along (0.26, 0.15, 0.95) | Along (−0.40, 0.92, −0.04) | Along (0.88, 0.37, −0.30) |
| --- | --- | --- | --- |
| −0.24 | −0.0454 | −0.0393 | −0.0058 |
| −0.22 | −0.0394 | −0.0344 | −0.0049 |
| −0.20 | −0.0335 | −0.0295 | −0.0040 |
| −0.18 | −0.0279 | −0.0246 | −0.0032 |
| −0.16 | −0.0225 | −0.0200 | −0.0025 |
| −0.14 | −0.0176 | −0.0157 | −0.0019 |
| −0.12 | −0.0131 | −0.0118 | −0.0014 |
| −0.10 | −0.0093 | −0.0083 | −0.0010 |
| −0.08 | −0.0060 | −0.0054 | −0.0006 |
| −0.06 | −0.0034 | −0.0030 | −0.0003 |
| −0.04 | −0.0015 | −0.0013 | −0.0001 |
| −0.02 | −0.0003 | −0.0003 | 0.0000 |
| 0.00 | 0.0000 | 0.0000 | 0.0000 |
| 0.02 | −0.0003 | −0.0003 | 0.0000 |
| 0.04 | −0.0015 | −0.0013 | −0.0001 |
| 0.06 | −0.0034 | −0.0030 | −0.0003 |
| 0.08 | −0.0060 | −0.0054 | −0.0006 |
| 0.10 | −0.0093 | −0.0083 | −0.0010 |
| 0.12 | −0.0131 | −0.0118 | −0.0014 |
| 0.14 | −0.0176 | −0.0157 | −0.0019 |
| 0.16 | −0.0225 | −0.0200 | −0.0025 |
| 0.18 | −0.0279 | −0.0246 | −0.0032 |
| 0.20 | −0.0335 | −0.0295 | −0.0040 |
| 0.22 | −0.0394 | −0.0344 | −0.0049 |
| 0.24 | −0.0454 | −0.0393 | −0.0058 |

Its rise is its mean move away from the gap at ±0.04 Å⁻¹, and a parabola has m/mₑ = 3.81 eV Å² × k² over that rise. These masses are the fitted series' at this one point, and the next section's average over all the warm carriers. A rise that is smaller than the fit's miss of 1.3 meV gives only a rough one.

| Along | Rise (meV) | Mass (mₑ) |
| --- | --- | --- |
| (0.26, 0.15, 0.95) | 1.50 | 4.1 |
| (−0.40, 0.92, −0.04) | 1.30 | 4.7 |
| (0.88, 0.37, −0.30) | 0.10 | flat |

The band at the electrons' edge, in eV from that edge, through k = (−0.35, −0.167, 0.083):

| Distance (Å⁻¹) | Along (−0.84, 0.36, 0.41) | Along (0.25, −0.40, 0.88) | Along (0.48, 0.84, 0.25) |
| --- | --- | --- | --- |
| −0.24 | 0.0626 | 0.0550 | 0.0312 |
| −0.22 | 0.0542 | 0.0486 | 0.0272 |
| −0.20 | 0.0461 | 0.0417 | 0.0233 |
| −0.18 | 0.0384 | 0.0348 | 0.0195 |
| −0.16 | 0.0311 | 0.0280 | 0.0159 |
| −0.14 | 0.0244 | 0.0217 | 0.0125 |
| −0.12 | 0.0183 | 0.0159 | 0.0095 |
| −0.10 | 0.0129 | 0.0110 | 0.0068 |
| −0.08 | 0.0084 | 0.0069 | 0.0044 |
| −0.06 | 0.0048 | 0.0037 | 0.0026 |
| −0.04 | 0.0021 | 0.0015 | 0.0012 |
| −0.02 | 0.0005 | 0.0003 | 0.0003 |
| 0.00 | 0.0000 | 0.0000 | 0.0000 |
| 0.02 | 0.0005 | 0.0006 | 0.0001 |
| 0.04 | 0.0020 | 0.0020 | 0.0008 |
| 0.06 | 0.0045 | 0.0043 | 0.0020 |
| 0.08 | 0.0080 | 0.0073 | 0.0037 |
| 0.10 | 0.0123 | 0.0111 | 0.0059 |
| 0.12 | 0.0175 | 0.0155 | 0.0087 |
| 0.14 | 0.0235 | 0.0205 | 0.0119 |
| 0.16 | 0.0303 | 0.0262 | 0.0156 |
| 0.18 | 0.0377 | 0.0323 | 0.0198 |
| 0.20 | 0.0458 | 0.0388 | 0.0244 |
| 0.22 | 0.0547 | 0.0457 | 0.0294 |
| 0.24 | 0.0644 | 0.0528 | 0.0347 |

Its rises and masses are found in the same way. A rise that is smaller than the fit's miss gives only a rough mass.

| Along | Rise (meV) | Mass (mₑ) |
| --- | --- | --- |
| (−0.84, 0.36, 0.41) | 2.05 | 3.0 |
| (0.25, −0.40, 0.88) | 1.75 | 3.5 |
| (0.48, 0.84, 0.25) | 1.00 | 6.1 |

### Effective masses

The mass that counts for conduction averages over every valley and band that the carriers occupy. With one time τ between collisions, σ = ne²τ/m, so the calculated σ/τ and n give the tensor 1/m without any knowledge of τ.

For holes at 300 K, BoltzTraP2 returned these densities and conductivities, with σ/τ in 10¹⁶ S/(m s):

| Fermi level into the band (eV) | Holes per cm³ | xx | xy | xz | yy | yz | zz |
| --- | --- | --- | --- | --- | --- | --- | --- |
| −0.270 | 1.43×10¹⁶ | 0.0011 | −0.0007 | 0.0008 | 0.0024 | 0.0004 | 0.0034 |
| −0.250 | 3.10×10¹⁶ | 0.0024 | −0.0014 | 0.0018 | 0.0052 | 0.0008 | 0.0074 |
| −0.230 | 6.72×10¹⁶ | 0.0051 | −0.0031 | 0.0039 | 0.0114 | 0.0018 | 0.0161 |
| −0.210 | 1.46×10¹⁷ | 0.0111 | −0.0067 | 0.0084 | 0.0246 | 0.0040 | 0.0349 |
| −0.190 | 3.16×10¹⁷ | 0.0241 | −0.0146 | 0.0183 | 0.0534 | 0.0086 | 0.0756 |
| −0.170 | 6.84×10¹⁷ | 0.0523 | −0.0316 | 0.0396 | 0.1157 | 0.0187 | 0.1638 |
| −0.150 | 1.48×10¹⁸ | 0.1133 | −0.0685 | 0.0857 | 0.2506 | 0.0405 | 0.3548 |
| −0.130 | 3.21×10¹⁸ | 0.2450 | −0.1481 | 0.1855 | 0.5421 | 0.0875 | 0.7676 |
| −0.110 | 6.94×10¹⁸ | 0.5288 | −0.3194 | 0.4002 | 1.1698 | 0.1890 | 1.6570 |
| −0.090 | 1.50×10¹⁹ | 1.1357 | −0.6852 | 0.8591 | 2.5114 | 0.4060 | 3.5602 |
| −0.070 | 3.21×10¹⁹ | 2.4138 | −1.4524 | 1.8237 | 5.3331 | 0.8639 | 7.5732 |
| −0.050 | 6.79×10¹⁹ | 5.0203 | −3.0039 | 3.7838 | 11.0734 | 1.8004 | 15.7799 |

Between those rows, the 1.0×10¹⁷ holes per cm³ of a net doping of 10¹⁷ have this σ/τ, in the same unit:

```
    0.007649    -0.004625     0.005792
   -0.004625     0.016926     0.002732
    0.005792     0.002732     0.023960
```

Dividing by ne²/mₑ = 0.2818, also in that unit, gives 1/m in 1/mₑ:

```
    0.02714    -0.01641     0.02055
   -0.01641     0.06006     0.00969
    0.02055     0.00969     0.08503
```

Its principal masses are 11 along (0.26, 0.15, 0.95), 15 along (−0.40, 0.92, −0.04) and over 30 along (0.88, 0.37, −0.30). The conductivity mass of grains side by side is their harmonic mean, 17.4 mₑ. The Fermi level lies 0.220 eV from the edge, inside the gap, where one parabolic band of free electrons would hold 5.11×10¹⁵ per cm³. The density-of-states mass is therefore (1.00×10¹⁷/5.11×10¹⁵)^(2/3) = 7.26 mₑ.

With four different tenths of the k-points left out of the fit, though never the two at the edges, the conductivity mass is 17.41, 17.44, 17.44 and 17.44. Its largest change, 0.024 mₑ, is taken as the error from the sampling.

For electrons at 300 K, BoltzTraP2 returned these densities and conductivities, with σ/τ in 10¹⁶ S/(m s):

| Fermi level into the band (eV) | Electrons per cm³ | xx | xy | xz | yy | yz | zz |
| --- | --- | --- | --- | --- | --- | --- | --- |
| −0.259 | 1.34×10¹⁶ | 0.0085 | −0.0021 | −0.0012 | 0.0056 | −0.0004 | 0.0080 |
| −0.239 | 2.91×10¹⁶ | 0.0185 | −0.0045 | −0.0025 | 0.0122 | −0.0008 | 0.0172 |
| −0.219 | 6.31×10¹⁶ | 0.0401 | −0.0098 | −0.0055 | 0.0265 | −0.0018 | 0.0374 |
| −0.199 | 1.37×10¹⁷ | 0.0869 | −0.0212 | −0.0119 | 0.0575 | −0.0040 | 0.0810 |
| −0.179 | 2.97×10¹⁷ | 0.1883 | −0.0460 | −0.0259 | 0.1246 | −0.0086 | 0.1755 |
| −0.159 | 6.43×10¹⁷ | 0.4079 | −0.0997 | −0.0560 | 0.2700 | −0.0187 | 0.3802 |
| −0.139 | 1.39×10¹⁸ | 0.8834 | −0.2160 | −0.1214 | 0.5847 | −0.0406 | 0.8233 |
| −0.119 | 3.01×10¹⁸ | 1.9113 | −0.4672 | −0.2625 | 1.2648 | −0.0877 | 1.7810 |
| −0.099 | 6.51×10¹⁸ | 4.1260 | −1.0084 | −0.5666 | 2.7294 | −0.1893 | 3.8435 |
| −0.079 | 1.40×10¹⁹ | 8.8656 | −2.1662 | −1.2171 | 5.8603 | −0.4063 | 8.2526 |
| −0.059 | 2.98×10¹⁹ | 18.8652 | −4.6065 | −2.5879 | 12.4506 | −0.8627 | 17.5333 |
| −0.039 | 6.26×10¹⁹ | 39.3681 | −9.5993 | −5.3916 | 25.8997 | −1.7941 | 36.4708 |

Between those rows, the 1.0×10¹⁷ electrons per cm³ of a net doping of 10¹⁷ have this σ/τ, in the same unit:

```
    0.063470    -0.015516    -0.008719
   -0.015516     0.042013    -0.002915
   -0.008719    -0.002915     0.059163
```

Dividing by ne²/mₑ = 0.2818, also in that unit, gives 1/m in 1/mₑ:

```
    0.22524    -0.05506    -0.03094
   -0.05506     0.14909    -0.01034
   -0.03094    -0.01034     0.20995
```

Its principal masses are 3.8 along (0.84, −0.36, −0.41), 4.9 along (0.25, −0.40, 0.88) and 8.8 along (0.48, 0.84, 0.25). The conductivity mass of grains side by side is their harmonic mean, 5.13 mₑ. The Fermi level lies 0.207 eV from the edge, inside the gap, where one parabolic band of free electrons would hold 8.38×10¹⁵ per cm³. The density-of-states mass is therefore (1.00×10¹⁷/8.38×10¹⁵)^(2/3) = 5.22 mₑ.

With four different tenths of the k-points left out of the fit, though never the two at the edges, the conductivity mass is 5.116, 5.105, 5.138 and 5.159. Its largest change, 0.029 mₑ, is taken as the error from the sampling. BoltzTraP2's four fits and sums, for both carriers, took 15 s on 4 CPUs (AMD EPYC).

Hotter carriers reach further from the edge, where a band is no longer a parabola and other valleys begin:

| Carriers | T (K) | Lightest | Middle | Heaviest | Conductivity mass | Density-of-states mass |
| --- | --- | --- | --- | --- | --- | --- |
| holes | 300 | 10.8 | 15.0 | over 30 | 17.4 | 7.26 |
| holes | 600 | 21.8 | over 30 | over 30 | over 30 | 6.42 |
| holes | 900 | over 30 | over 30 | over 30 | over 30 | 5.51 |
| electrons | 300 | 3.78 | 4.86 | 8.76 | 5.13 | 5.22 |
| electrons | 600 | 5.06 | 6.74 | 12.3 | 7.03 | 5.34 |
| electrons | 900 | 6.35 | 8.88 | 16.7 | 9.09 | 5.20 |

### The undoped crystal

A band holds carriers as N = 2(m kT/2πħ²)^(3/2) levels at its edge would, with m the density-of-states mass above. Heat then excites nᵢ = √(N_c N_v) exp(−E_g/2kT) of each kind. The gap is 2.849 eV, as these bands have it, and is kept at its value for atoms at rest.

| T (K) | N_c (per cm³) | N_v (per cm³) | E_g/2kT | nᵢ (per cm³) | Fermi level above the valence top (eV) |
| --- | --- | --- | --- | --- | --- |
| 300 | 2.99×10²⁰ | 4.91×10²⁰ | 55.10 | 4.52×10⁻⁴ | 1.431 |
| 600 | 8.76×10²⁰ | 1.15×10²¹ | 27.55 | 1.09×10⁹ | 1.432 |
| 900 | 1.55×10²¹ | 1.69×10²¹ | 18.37 | 1.71×10¹³ | 1.428 |

### Limits

A mass's error bar is its largest change when a tenth of the k-points is left out of the fit. That covers the sampling alone, and not the functional or the model. Any open shell's filling is the one in which the run settled, and wasn't compared with others. No Boltzmann mobility is given. Moments that heat has disordered would scatter the carriers and change their bands, which this calculation leaves out. Whether the crystal can be doped is a question for its defects.

## Thermoelectric transport in MnSnN6O18 (S5)

The bands are VASP's, in r²SCAN, with a Hubbard U where the polymorph has one.

The values are those of state S5, which stands for the polymorph. The bands, and any rates of scattering, are those of the calculation of the carriers.

### From the bands alone

The Seebeck coefficient S is the mean entropy that a carrier takes with it, over its charge. It depends on how the time between collisions changes with energy, and not on its size, so with few carriers, all of one kind, the bands nearly settle it. Rigid bands are filled to each doping. Two simple models show how much it hangs on the scattering: one time for all carriers, and a rate in proportion to the density of states, as sound waves give. σ/τ is the conductivity for each second of that one time. A mean S is tr(σS)/tr σ, in which each direction counts by its conductivity, so off-diagonal terms can put it outside the three entries shown. The second model's rate can turn the sign of S, which is that model's doing and no prediction. Where heat excites about as many carriers as the doping gives, electrons and holes cancel in S, which then hangs on the gap and on the ratio of their times.

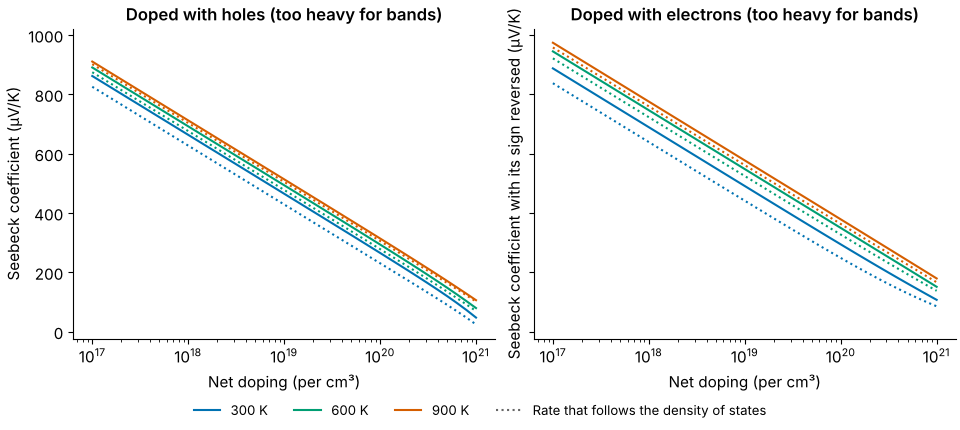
The Seebeck coefficient of MnSnN6O18 (S5) from its bands alone, for grains side by side. Solid lines give every carrier the same time between collisions, and dotted ones a rate of scattering in proportion to the density of states. Where the carriers are too heavy for bands, the values are only formal.

With holes, which are too heavy for band transport, so that these are formal values, BoltzTraP2's sums give the following, with S in μV/K:

| T (K) | Net doping per cm³ | Fermi level into the band (eV) | S xx | S yy | S zz | Mean S | Mean S in the second model | σ/τ (S/(m s)) |
| --- | --- | --- | --- | --- | --- | --- | --- | --- |
| 300 | 10¹⁷ | −0.220 | +869 | +860 | +872 | +862 | +826 | 1.62×10¹⁴ |
| 300 | 3×10¹⁷ | −0.191 | +774 | +765 | +777 | +767 | +731 | 4.85×10¹⁴ |
| 300 | 10¹⁸ | −0.160 | +671 | +661 | +673 | +664 | +627 | 1.62×10¹⁵ |
| 300 | 3×10¹⁸ | −0.132 | +576 | +567 | +579 | +569 | +533 | 4.85×10¹⁵ |
| 300 | 10¹⁹ | −0.100 | +472 | +463 | +475 | +465 | +429 | 1.61×10¹⁶ |
| 300 | 3×10¹⁹ | −0.072 | +377 | +368 | +380 | +370 | +334 | 4.78×10¹⁶ |
| 300 | 10²⁰ | −0.039 | +272 | +263 | +275 | +265 | +231 | 1.54×10¹⁷ |
| 300 | 3×10²⁰ | −0.008 | +175 | +165 | +178 | +168 | +135 | 4.17×10¹⁷ |
| 300 | 10²¹ | +0.036 | +56 | +45 | +58 | +47 | +24 | 9.46×10¹⁷ |
| 600 | 10¹⁷ | −0.484 | +909 | +884 | +904 | +891 | +875 | 7.98×10¹³ |
| 600 | 3×10¹⁷ | −0.427 | +814 | +789 | +809 | +796 | +780 | 2.39×10¹⁴ |
| 600 | 10¹⁸ | −0.365 | +710 | +686 | +705 | +692 | +676 | 7.98×10¹⁴ |
| 600 | 3×10¹⁸ | −0.308 | +615 | +591 | +610 | +598 | +582 | 2.39×10¹⁵ |
| 600 | 10¹⁹ | −0.245 | +512 | +487 | +507 | +494 | +478 | 7.95×10¹⁵ |
| 600 | 3×10¹⁹ | −0.188 | +417 | +392 | +412 | +399 | +383 | 2.37×10¹⁶ |
| 600 | 10²⁰ | −0.125 | +312 | +287 | +307 | +294 | +278 | 7.68×10¹⁶ |
| 600 | 3×10²⁰ | −0.064 | +216 | +188 | +209 | +196 | +181 | 2.13×10¹⁷ |
| 600 | 10²¹ | +0.014 | +107 | +67 | +96 | +79 | +70 | 5.26×10¹⁷ |
| 900 | 10¹⁷ | −0.755 | +935 | +899 | +924 | +911 | +902 | 5.24×10¹³ |
| 900 | 3×10¹⁷ | −0.670 | +840 | +804 | +829 | +816 | +807 | 1.57×10¹⁴ |
| 900 | 10¹⁸ | −0.576 | +736 | +700 | +726 | +712 | +703 | 5.24×10¹⁴ |
| 900 | 3×10¹⁸ | −0.491 | +641 | +605 | +631 | +617 | +609 | 1.57×10¹⁵ |
| 900 | 10¹⁹ | −0.398 | +538 | +501 | +527 | +514 | +505 | 5.23×10¹⁵ |
| 900 | 3×10¹⁹ | −0.312 | +443 | +406 | +432 | +419 | +410 | 1.56×10¹⁶ |
| 900 | 10²⁰ | −0.217 | +339 | +301 | +328 | +314 | +306 | 5.08×10¹⁶ |
| 900 | 3×10²⁰ | −0.127 | +243 | +203 | +231 | +217 | +209 | 1.43×10¹⁷ |
| 900 | 10²¹ | −0.015 | +135 | +87 | +119 | +106 | +101 | 3.77×10¹⁷ |

With four different tenths of the k-points left out of the fit, the mean S at 300 K and 10¹⁹ holes per cm³ is +465.0, +464.8, +464.9 and +465.0.

With electrons, which are too heavy for band transport, so that these are formal values, BoltzTraP2's sums give the following, with S in μV/K:

| T (K) | Net doping per cm³ | Fermi level into the band (eV) | S xx | S yy | S zz | Mean S | Mean S in the second model | σ/τ (S/(m s)) |
| --- | --- | --- | --- | --- | --- | --- | --- | --- |
| 300 | 10¹⁷ | −0.207 | −897 | −884 | −881 | −888 | −838 | 5.49×10¹⁴ |
| 300 | 3×10¹⁷ | −0.179 | −803 | −789 | −786 | −793 | −743 | 1.65×10¹⁵ |
| 300 | 10¹⁸ | −0.147 | −699 | −685 | −682 | −689 | −639 | 5.49×10¹⁵ |
| 300 | 3×10¹⁸ | −0.119 | −604 | −591 | −588 | −595 | −545 | 1.65×10¹⁶ |
| 300 | 10¹⁹ | −0.088 | −501 | −487 | −484 | −491 | −441 | 5.48×10¹⁶ |
| 300 | 3×10¹⁹ | −0.059 | −406 | −393 | −390 | −397 | −348 | 1.64×10¹⁷ |
| 300 | 10²⁰ | −0.026 | −304 | −291 | −287 | −294 | −249 | 5.38×10¹⁷ |
| 300 | 3×10²⁰ | +0.008 | −213 | −200 | −195 | −203 | −164 | 1.55×10¹⁸ |
| 300 | 10²¹ | +0.056 | −120 | −103 | −96 | −107 | −85 | 4.54×10¹⁸ |
| 600 | 10¹⁷ | −0.469 | −961 | −937 | −932 | −945 | −921 | 4.01×10¹⁴ |
| 600 | 3×10¹⁷ | −0.413 | −866 | −842 | −838 | −850 | −827 | 1.20×10¹⁵ |
| 600 | 10¹⁸ | −0.350 | −762 | −738 | −734 | −746 | −723 | 4.01×10¹⁵ |
| 600 | 3×10¹⁸ | −0.293 | −668 | −644 | −639 | −652 | −628 | 1.20×10¹⁶ |
| 600 | 10¹⁹ | −0.231 | −564 | −540 | −536 | −548 | −525 | 4.00×10¹⁶ |
| 600 | 3×10¹⁹ | −0.174 | −469 | −445 | −441 | −453 | −430 | 1.20×10¹⁷ |
| 600 | 10²⁰ | −0.110 | −366 | −341 | −337 | −350 | −327 | 3.95×10¹⁷ |
| 600 | 3×10²⁰ | −0.049 | −271 | −246 | −242 | −255 | −235 | 1.15×10¹⁸ |
| 600 | 10²¹ | +0.027 | −168 | −140 | −136 | −151 | −138 | 3.47×10¹⁸ |
| 900 | 10¹⁷ | −0.748 | −988 | −965 | −961 | −974 | −958 | 3.10×10¹⁴ |
| 900 | 3×10¹⁷ | −0.663 | −894 | −870 | −866 | −879 | −863 | 9.30×10¹⁴ |
| 900 | 10¹⁸ | −0.570 | −790 | −767 | −763 | −776 | −760 | 3.10×10¹⁵ |
| 900 | 3×10¹⁸ | −0.484 | −695 | −672 | −668 | −681 | −665 | 9.30×10¹⁵ |
| 900 | 10¹⁹ | −0.391 | −592 | −568 | −564 | −577 | −561 | 3.10×10¹⁶ |
| 900 | 3×10¹⁹ | −0.305 | −497 | −473 | −470 | −483 | −467 | 9.27×10¹⁶ |
| 900 | 10²⁰ | −0.211 | −393 | −369 | −366 | −379 | −363 | 3.06×10¹⁷ |
| 900 | 3×10²⁰ | −0.122 | −298 | −274 | −270 | −284 | −269 | 8.97×10¹⁷ |
| 900 | 10²¹ | −0.015 | −193 | −169 | −165 | −179 | −166 | 2.75×10¹⁸ |

With four different tenths of the k-points left out of the fit, the mean S at 300 K and 10¹⁹ electrons per cm³ is −491.2, −491.4, −490.9 and −491.8.

### Limits

The error bar on a Seebeck coefficient from the bands alone is its largest change when a tenth of the k-points is left out of the fit. That covers the sampling alone, and not the functional or the model. U − J is 2.2 eV on Mn d, as fixed by matching HSE06's moment in this compound. The moments were started parallel, which needn't be the lowest order, and the cell ended with 5.0 μB. That state is kept at every temperature. That parts the two spins' edges by 986 meV for holes and 4 meV for electrons. Once heat disorders the moments both spins would count alike, which can double a band's effective density of states and add up to (k/e) ln 2 to the size of its Seebeck coefficient. Any open shell's filling is the one in which the run settled, and wasn't compared with others. No power factor is given. Moments that heat has disordered would scatter the carriers and change their bands, which this calculation leaves out. The holes are so heavy that they may hop, and the Seebeck coefficient of a band then doesn't apply. The electrons are so heavy that they may hop, and the Seebeck coefficient of a band then doesn't apply. The bands are taken as rigid, and as they are at 0 K. Whether the crystal can be doped so far, or survives these temperatures, isn't decided here.
